# Simulated properties of K3Na7Li8Si6O3F36, polymorph F1 (part 1 of 6)

The nominal charges in K3Na7Li8Si6O3F36 are K +1, Na +1, Li +1, Si +4, O -2 and F -1. A structure search gave the polymorphs and their orderings their names. “The learned potential” is the interatomic potential of that search. PET-MAD and PET-OMat are open learned potentials, and are named wherever they're used. These logs supplement a report on the compound, whose other calculations supply the inputs that aren't derived here.

F1-1, one ordering of polymorph F1, as relaxed in r²SCAN+rVV10 with no U, in fractional coordinates:
P1; a 7.610, b 10.442, c 10.607, α 117.3, β 90.3, γ 98.6
K 0.492 0.417 0.663
K 0.256 0.248 0.248
K 0.546 0.647 0.369
Na 0.861 0.746 0.728
Na 0.230 0.961 0.664
Na 0.576 0.235 0.908
Na 0.222 0.834 0.184
Na 0.655 0.125 0.385
Na 0.065 0.657 0.350
Na 0.996 0.323 0.706
Li 0.831 0.876 0.251
Li 0.826 0.022 0.053
Li 0.200 0.636 0.895
Li 0.997 0.133 0.924
Li 0.585 0.808 0.016
Li 0.244 0.927 0.931
Li 0.546 0.885 0.783
Li 0.856 0.356 0.149
Si 0.826 0.435 0.440
Si 0.217 0.616 0.603
Si 0.227 0.454 0.029
Si 0.840 0.979 0.592
Si 0.191 0.074 0.465
Si 0.873 0.583 0.003
O 0.030 0.070 0.571
O 0.067 0.516 0.971
O 0.014 0.556 0.519
F 0.622 0.321 0.358
F 0.648 0.891 0.624
F 0.390 0.389 0.083
F 0.969 0.718 0.962
F 0.358 0.073 0.351
F 0.422 0.687 0.700
F 0.219 0.897 0.416
F 0.784 0.476 0.834
F 0.309 0.626 0.166
F 0.765 0.139 0.693
F 0.700 0.555 0.553
F 0.275 0.729 0.527
F 0.727 0.954 0.438
F 0.359 0.134 0.599
F 0.364 0.480 0.914
F 0.316 0.488 0.478
F 0.803 0.504 0.321
F 0.771 0.456 0.050
F 0.701 0.861 0.894
F 0.708 0.965 0.177
F 0.401 0.022 0.855
F 0.074 0.039 0.019
F 0.790 0.174 0.009
F 0.345 0.814 0.996
F 0.098 0.425 0.151
F 0.941 0.982 0.741
F 0.047 0.008 0.314
F 0.689 0.666 0.044
F 0.823 0.347 0.542
F 0.147 0.767 0.745
F 0.946 0.703 0.183
F 0.149 0.277 0.902
F 0.184 0.247 0.502
F 0.177 0.522 0.700
F 0.925 0.304 0.312
F 0.895 0.810 0.496
K has 8 to 10 F at 2.54–3.12 Å (uncounted ones from 3.12); Na has 5 to 8 O/F at 2.13–2.65 Å (uncounted ones from 2.71); Li has 4 or 5 O/F at 1.78–2.11 Å; Si has 6 O/F at 1.66–1.77 Å.
By those neighbours, the K polyhedra share edges and faces with one another and form isolated groups; the Na polyhedra share corners, edges and faces with one another and form chains; the Li polyhedra share corners and edges with one another and form chains; the Si polyhedra share corners with one another and form isolated groups. All the bonds between cations and anions together form a three-dimensional network.

A calculation below may use another cell or other axes, or relax the structure again.

## Charges and bonding of K3Na7Li8Si6O3F36 in polymorph F1

Values are for ordering F1-1 (P1) alone. It stands for 87% of this polymorph's weight at 300 K, which includes any orderings that have no DFT of their own.

Bader's analysis divides space at the surfaces across which the electron density has no gradient, so that each nucleus has a basin. The basins were found in the density of all electrons, rebuilt from the projector-augmented waves, with the weights of Yu and Trinkle in critic2. The smooth valence density was then added up in them, since a grid can't resolve the cusps at the nuclei.

The cell has 63 atoms, and these vectors in Å, which fix the axes x, y and z and all fractional coordinates: a₁ = (7.6101, 0.0056, 0.0197); a₂ = (-1.5699, 10.3238, -0.0176); a₃ = (-0.0748, -4.9227, 9.3955). The density is that of r²SCAN+rVV10 in VASP at 600 eV, on a 3×2×2 mesh of k-points, and is tabulated on a grid of 128×180×180 points.

```
       N       E                     dE             d eps       ncg     rms          rms(c)
DAV:   1    -0.455071415619E+03   -0.45507E+03   -0.10307E+01  5528   0.161E+01    0.540E+00
DAV:   2    -0.455007848174E+03    0.63567E-01   -0.94408E-01  6008   0.645E+00    0.444E+00
DAV:   3    -0.454984994569E+03    0.22854E-01   -0.17736E-01  6632   0.206E+00    0.186E+00
DAV:   4    -0.454981804661E+03    0.31899E-02   -0.17960E-02  6800   0.795E-01    0.370E-01
DAV:   5    -0.454981016501E+03    0.78816E-03   -0.43849E-03  6448   0.334E-01    0.144E-01
DAV:   6    -0.454980447337E+03    0.56916E-03   -0.75781E-04  6456   0.141E-01    0.922E-02
DAV:   7    -0.454980091929E+03    0.35541E-03   -0.34184E-04  6240   0.115E-01    0.271E-02
DAV:   8    -0.454979929113E+03    0.16282E-03   -0.17043E-04  5600   0.106E-01    0.284E-02
DAV:   9    -0.454979925950E+03    0.31631E-05   -0.23041E-04  5944   0.666E-02    0.183E-02
DAV:  10    -0.454979929672E+03   -0.37222E-05   -0.17362E-05  3160   0.268E-02
   1 F= -.45497993E+03 E0= -.45497993E+03  d E =-.113416E-40
```

This is critic2's table, with the atoms in order of atomic number. Volumes are in bohr³, each of 0.14818 Å³. The last column has the valence electrons in each basin, and the columns cp, ncp and mult, which label the sites, aren't used. Nor are Pop and Lap, the sums of the whole density and its Laplacian, which the cusps spoil.

```
* Integrated atomic properties
# Integrable properties 1 to 4
# Id   cp   ncp   Name  Z   mult     Volume            Pop             Lap          electrons
  1    1    1      Li   3   --   2.14316865E+01  2.08571947E+00 -1.22219254E-03  2.08603413E+00
  2    2    2      Li   3   --   2.13955298E+01  2.09058643E+00 -5.62155384E-02  2.09074759E+00
  3    3    3      Li   3   --   1.99077431E+01  2.09301511E+00  8.82367269E-02  2.09345570E+00
  4    4    4      Li   3   --   1.98317289E+01  2.09490781E+00  8.41398228E-02  2.09527441E+00
  5    5    5      Li   3   --   2.09574664E+01  2.09225245E+00  1.18982114E-01  2.09230971E+00
  6    6    6      Li   3   --   2.12893484E+01  2.09297953E+00  3.22959014E-02  2.09324447E+00
  7    7    7      Li   3   --   2.01266601E+01  2.09492360E+00  4.67800788E-02  2.09473080E+00
  8    8    8      Li   3   --   1.95117486E+01  2.09114095E+00 -2.98567261E-02  2.09125391E+00
  9    9    9      O    8   --   8.96682772E+01  9.65571981E+00  2.00424300E-02  7.61594196E+00
  10   10   10     O    8   --   8.67946120E+01  9.64017215E+00  3.31895013E-03  7.63047774E+00
  11   11   11     O    8   --   9.08030968E+01  9.63543552E+00  5.61260914E-01  7.61334409E+00
  12   12   12     F    9   --   1.08370785E+02  9.83645967E+00  7.20185560E-01  7.86097606E+00
  13   13   13     F    9   --   9.73191958E+01  9.90868555E+00 -8.13372954E-01  7.86648405E+00
  14   14   14     F    9   --   1.09932781E+02  1.00628196E+01 -4.46355212E-01  7.86338833E+00
  15   15   15     F    9   --   9.84982646E+01  1.00019246E+01  1.23333605E+00  7.87788983E+00
  16   16   16     F    9   --   1.02615567E+02  9.94028294E+00 -4.29100302E-01  7.86506768E+00
  17   17   17     F    9   --   9.00227908E+01  9.93295110E+00  8.35979000E-01  7.86535938E+00
  18   18   18     F    9   --   9.33638255E+01  9.87489892E+00  1.71205772E-01  7.86871155E+00
  19   19   19     F    9   --   1.04585540E+02  9.85923421E+00  5.29146132E-01  7.86440201E+00
  20   20   20     F    9   --   1.02600541E+02  9.86217270E+00 -4.48567203E-02  7.86849045E+00
  21   21   21     F    9   --   1.10222712E+02  9.95852550E+00  7.08560475E-01  7.86918950E+00
  22   22   22     F    9   --   8.93706071E+01  9.83926704E+00  6.30572032E-01  7.86218648E+00
  23   23   23     F    9   --   8.78774023E+01  9.89692422E+00  9.78066039E-01  7.86540794E+00
  24   24   24     F    9   --   1.06867620E+02  9.91161331E+00 -5.48083964E-01  7.87573387E+00
  25   25   25     F    9   --   1.13848032E+02  9.91596187E+00  9.21324135E-02  7.86651442E+00
  26   26   26     F    9   --   1.04012664E+02  9.83862540E+00 -4.16333004E-01  7.86856429E+00
  27   27   27     F    9   --   9.08886991E+01  9.85617192E+00  2.74982090E-01  7.86104833E+00
  28   28   28     F    9   --   8.62474448E+01  9.91242574E+00 -8.84515636E-01  7.87209851E+00
  29   29   29     F    9   --   9.52789554E+01  9.88769668E+00 -5.15677047E-01  7.86989593E+00
  30   30   30     F    9   --   1.09933798E+02  9.94975063E+00  8.49324658E-02  7.88771404E+00
  31   31   31     F    9   --   1.27226285E+02  9.87581038E+00  1.28791514E-01  7.89131650E+00
  32   32   32     F    9   --   1.31250191E+02  9.90400533E+00  3.01095899E-01  7.88775311E+00
  33   33   33     F    9   --   1.24144100E+02  9.86015173E+00  3.93278269E-02  7.89464966E+00
  34   34   34     F    9   --   1.24366745E+02  9.88660653E+00  3.43921575E-01  7.89426039E+00
  35   35   35     F    9   --   1.22609589E+02  9.88976043E+00 -3.93929396E-01  7.89227489E+00
  36   36   36     F    9   --   9.11378514E+01  9.84764627E+00 -2.02051978E-01  7.87748949E+00
  37   37   37     F    9   --   8.76822125E+01  9.84520714E+00 -5.21409087E-01  7.87693450E+00
  38   38   38     F    9   --   9.63691676E+01  9.88004927E+00 -4.74983931E-01  7.87426225E+00
  39   39   39     F    9   --   1.03859150E+02  9.97177577E+00 -1.20979252E-01  7.87219372E+00
  40   40   40     F    9   --   9.66104461E+01  9.84364291E+00 -1.53015585E+00  7.86783738E+00
  41   41   41     F    9   --   8.57710956E+01  9.98058468E+00 -4.36415693E-01  7.87937904E+00
  42   42   42     F    9   --   8.87328816E+01  9.88103025E+00 -1.48775647E-01  7.87506953E+00
  43   43   43     F    9   --   1.04535218E+02  9.87793697E+00  4.21232443E-04  7.87655094E+00
  44   44   44     F    9   --   8.95025450E+01  9.83398266E+00  9.50000730E-01  7.85982821E+00
  45   45   45     F    9   --   8.74553982E+01  9.90379930E+00 -1.12773000E+00  7.87387858E+00
  46   46   46     F    9   --   9.85700752E+01  9.85760806E+00  5.02726686E-03  7.87351512E+00
  47   47   47     F    9   --   8.93745344E+01  9.84502529E+00  7.33657164E-01  7.86999024E+00
  48   48   48     Na   11  --   5.72396067E+01  1.02302799E+01 -2.41702462E+00  6.10010001E+00
  49   49   49     Na   11  --   5.52081323E+01  1.00180858E+01  2.36690364E-01  6.10439983E+00
  50   50   50     Na   11  --   6.67635628E+01  1.00311923E+01  2.84555266E-02  6.08456721E+00
  51   51   51     Na   11  --   5.52999800E+01  1.00835183E+01  7.89266264E-03  6.10649170E+00
  52   52   52     Na   11  --   5.85100906E+01  1.00650209E+01 -4.10420603E-01  6.09996316E+00
  53   53   53     Na   11  --   5.13503551E+01  1.00971341E+01 -8.59348282E-02  6.10272542E+00
  54   54   54     Na   11  --   5.59884923E+01  1.00655383E+01 -6.30295738E-02  6.09466103E+00
  55   55   55     Si   14  --   1.62827703E+01  1.06037676E+01  1.76603814E+00  6.67036257E-01
  56   56   56     Si   14  --   1.61920422E+01  1.05898169E+01  3.32856803E-01  6.65239241E-01
  57   57   57     Si   14  --   1.64098817E+01  1.06027009E+01  8.81597558E-02  6.69941486E-01
  58   58   58     Si   14  --   1.63315005E+01  1.04300880E+01  4.05285053E-01  6.67537903E-01
  59   59   59     Si   14  --   1.62617695E+01  1.04380020E+01 -9.38282985E-01  6.72263588E-01
  60   60   60     Si   14  --   1.63154032E+01  1.05051346E+01  3.34038270E-01  6.67811058E-01
  61   61   61     K    19  --   1.27503621E+02  1.88961684E+01 -1.17676794E+00  8.09111621E+00
  62   62   62     K    19  --   1.34896212E+02  1.80592239E+01  1.17803084E+00  8.08986944E+00
  63   63   63     K    19  --   1.35261667E+02  1.79991606E+01  1.39635096E-01  8.08315491E+00
------------------------------------------------------------------------------------------------
  Sum                            4.97858770E+03  5.90612700E+02 -2.72198930E-13  3.93999999E+02
```

critic2 took 15.8 s, reading the grids included, with 16 threads (AMD EPYC).

The basins hold 394.000 of the cell's 394 valence electrons, and fill 737.75 of its 737.75 Å³. An atom's charge is the valence count that the calculation gives it, less the electrons N in its basin. Its radius is that of a sphere of the basin's volume.

| Site | Atoms | Fractional position | Valence | N | Charge (e) | Volume (Å³) | Radius (Å) |
| --- | --- | --- | --- | --- | --- | --- | --- |
| K1 | 1 | 0.492 0.417 0.663 | 9 | 8.091 | +0.909 | 18.89 | 1.65 |
| K2 | 1 | 0.256 0.248 0.248 | 9 | 8.090 | +0.910 | 19.99 | 1.68 |
| K3 | 1 | 0.546 0.647 0.369 | 9 | 8.083 | +0.917 | 20.04 | 1.69 |
| Na1 | 1 | 0.861 0.746 0.728 | 7 | 6.100 | +0.900 | 8.48 | 1.27 |
| Na2 | 1 | 0.230 0.961 0.664 | 7 | 6.104 | +0.896 | 8.18 | 1.25 |
| Na3 | 1 | 0.576 0.235 0.908 | 7 | 6.085 | +0.915 | 9.89 | 1.33 |
| Na4 | 1 | 0.222 0.834 0.184 | 7 | 6.106 | +0.894 | 8.19 | 1.25 |
| Na5 | 1 | 0.655 0.125 0.385 | 7 | 6.100 | +0.900 | 8.67 | 1.27 |
| Na6 | 1 | 0.065 0.657 0.350 | 7 | 6.103 | +0.897 | 7.61 | 1.22 |
| Na7 | 1 | 0.996 0.323 0.706 | 7 | 6.095 | +0.905 | 8.30 | 1.26 |
| Li1 | 1 | 0.831 0.876 0.251 | 3 | 2.086 | +0.914 | 3.18 | 0.91 |
| Li2 | 1 | 0.826 0.022 0.053 | 3 | 2.091 | +0.909 | 3.17 | 0.91 |
| Li3 | 1 | 0.200 0.636 0.895 | 3 | 2.094 | +0.906 | 2.95 | 0.89 |
| Li4 | 1 | 0.997 0.133 0.924 | 3 | 2.095 | +0.905 | 2.94 | 0.89 |
| Li5 | 1 | 0.585 0.808 0.016 | 3 | 2.092 | +0.908 | 3.11 | 0.91 |
| Li6 | 1 | 0.244 0.927 0.931 | 3 | 2.093 | +0.907 | 3.15 | 0.91 |
| Li7 | 1 | 0.546 0.885 0.783 | 3 | 2.095 | +0.905 | 2.98 | 0.89 |
| Li8 | 1 | 0.856 0.356 0.149 | 3 | 2.091 | +0.909 | 2.89 | 0.88 |
| Si1 | 1 | 0.826 0.435 0.440 | 4 | 0.667 | +3.333 | 2.41 | 0.83 |
| Si2 | 1 | 0.217 0.616 0.603 | 4 | 0.665 | +3.335 | 2.40 | 0.83 |
| Si3 | 1 | 0.227 0.454 0.029 | 4 | 0.670 | +3.330 | 2.43 | 0.83 |
| Si4 | 1 | 0.840 0.979 0.592 | 4 | 0.667 | +3.333 | 2.42 | 0.83 |
| Si5 | 1 | 0.191 0.074 0.465 | 4 | 0.672 | +3.328 | 2.41 | 0.83 |
| Si6 | 1 | 0.873 0.583 0.003 | 4 | 0.668 | +3.332 | 2.42 | 0.83 |
| O1 | 1 | 0.030 0.070 0.571 | 6 | 7.616 | -1.616 | 13.29 | 1.47 |
| O2 | 1 | 0.067 0.516 0.971 | 6 | 7.630 | -1.630 | 12.86 | 1.45 |
| O3 | 1 | 0.014 0.556 0.519 | 6 | 7.613 | -1.613 | 13.46 | 1.48 |
| F1 | 1 | 0.622 0.321 0.358 | 7 | 7.861 | -0.861 | 16.06 | 1.57 |
| F2 | 1 | 0.648 0.891 0.624 | 7 | 7.867 | -0.867 | 14.42 | 1.51 |
| F3 | 1 | 0.390 0.389 0.083 | 7 | 7.863 | -0.863 | 16.29 | 1.57 |
| F4 | 1 | 0.969 0.718 0.962 | 7 | 7.878 | -0.878 | 14.60 | 1.52 |
| F5 | 1 | 0.358 0.073 0.351 | 7 | 7.865 | -0.865 | 15.21 | 1.54 |
| F6 | 1 | 0.422 0.687 0.700 | 7 | 7.865 | -0.865 | 13.34 | 1.47 |
| F7 | 1 | 0.219 0.897 0.416 | 7 | 7.869 | -0.869 | 13.84 | 1.49 |
| F8 | 1 | 0.784 0.476 0.834 | 7 | 7.864 | -0.864 | 15.50 | 1.55 |
| F9 | 1 | 0.309 0.626 0.166 | 7 | 7.869 | -0.869 | 15.20 | 1.54 |
| F10 | 1 | 0.765 0.139 0.693 | 7 | 7.869 | -0.869 | 16.33 | 1.57 |
| F11 | 1 | 0.700 0.555 0.553 | 7 | 7.862 | -0.862 | 13.24 | 1.47 |
| F12 | 1 | 0.275 0.729 0.527 | 7 | 7.865 | -0.865 | 13.02 | 1.46 |
| F13 | 1 | 0.727 0.954 0.438 | 7 | 7.876 | -0.876 | 15.84 | 1.56 |
| F14 | 1 | 0.359 0.134 0.599 | 7 | 7.867 | -0.867 | 16.87 | 1.59 |
| F15 | 1 | 0.364 0.480 0.914 | 7 | 7.869 | -0.869 | 15.41 | 1.54 |
| F16 | 1 | 0.316 0.488 0.478 | 7 | 7.861 | -0.861 | 13.47 | 1.48 |
| F17 | 1 | 0.803 0.504 0.321 | 7 | 7.872 | -0.872 | 12.78 | 1.45 |
| F18 | 1 | 0.771 0.456 0.050 | 7 | 7.870 | -0.870 | 14.12 | 1.50 |
| F19 | 1 | 0.701 0.861 0.894 | 7 | 7.888 | -0.888 | 16.29 | 1.57 |
| F20 | 1 | 0.708 0.965 0.177 | 7 | 7.891 | -0.891 | 18.85 | 1.65 |
| F21 | 1 | 0.401 0.022 0.855 | 7 | 7.888 | -0.888 | 19.45 | 1.67 |
| F22 | 1 | 0.074 0.039 0.019 | 7 | 7.895 | -0.895 | 18.40 | 1.64 |
| F23 | 1 | 0.790 0.174 0.009 | 7 | 7.894 | -0.894 | 18.43 | 1.64 |
| F24 | 1 | 0.345 0.814 0.996 | 7 | 7.892 | -0.892 | 18.17 | 1.63 |
| F25 | 1 | 0.098 0.425 0.151 | 7 | 7.878 | -0.878 | 13.51 | 1.48 |
| F26 | 1 | 0.941 0.982 0.741 | 7 | 7.877 | -0.877 | 12.99 | 1.46 |
| F27 | 1 | 0.047 0.008 0.314 | 7 | 7.874 | -0.874 | 14.28 | 1.51 |
| F28 | 1 | 0.689 0.666 0.044 | 7 | 7.872 | -0.872 | 15.39 | 1.54 |
| F29 | 1 | 0.823 0.347 0.542 | 7 | 7.868 | -0.868 | 14.32 | 1.51 |
| F30 | 1 | 0.147 0.767 0.745 | 7 | 7.879 | -0.879 | 12.71 | 1.45 |
| F31 | 1 | 0.946 0.703 0.183 | 7 | 7.875 | -0.875 | 13.15 | 1.46 |
| F32 | 1 | 0.149 0.277 0.902 | 7 | 7.877 | -0.877 | 15.49 | 1.55 |
| F33 | 1 | 0.184 0.247 0.502 | 7 | 7.860 | -0.860 | 13.26 | 1.47 |
| F34 | 1 | 0.177 0.522 0.700 | 7 | 7.874 | -0.874 | 12.96 | 1.46 |
| F35 | 1 | 0.925 0.304 0.312 | 7 | 7.873 | -0.873 | 14.61 | 1.52 |
| F36 | 1 | 0.895 0.810 0.496 | 7 | 7.870 | -0.870 | 13.24 | 1.47 |

For an error bar the charges were found again in r²SCAN with lighter settings: 500 eV, a 2×1×1 mesh, a grid of 108×144×150 points and no rVV10.

```
* Integrated atomic properties
# Integrable properties 1 to 4
# Id   cp   ncp   Name  Z   mult     Volume            Pop             Lap          electrons
  1    1    1      Li   3   --   2.15360046E+01  2.08539792E+00  6.64016841E-03  2.08594696E+00
  2    2    2      Li   3   --   2.14777354E+01  2.09131855E+00 -5.46268557E-01  2.09051565E+00
  3    3    3      Li   3   --   2.00109605E+01  2.09240467E+00  1.63700942E-02  2.09342347E+00
  4    4    4      Li   3   --   1.99525714E+01  2.09418299E+00  9.64664643E-03  2.09500930E+00
  5    5    5      Li   3   --   2.11378214E+01  2.09253008E+00  5.87161173E-02  2.09233954E+00
  6    6    6      Li   3   --   2.13425382E+01  2.09206641E+00 -1.42829077E-01  2.09297553E+00
  7    7    7      Li   3   --   2.02552336E+01  2.09436811E+00 -4.08214968E-02  2.09453938E+00
  8    8    8      Li   3   --   1.96439893E+01  2.09067866E+00 -2.60060976E-02  2.09136230E+00
  9    9    9      O    8   --   8.97074172E+01  9.63154327E+00 -3.65807537E-01  7.61438166E+00
  10   10   10     O    8   --   8.68287938E+01  9.62334209E+00 -1.42051404E-02  7.62874674E+00
  11   11   11     O    8   --   9.07663183E+01  9.60874212E+00  3.14214770E-01  7.61119278E+00
  12   12   12     F    9   --   1.08269671E+02  9.86119985E+00  6.01364616E-03  7.86187074E+00
  13   13   13     F    9   --   9.72028592E+01  9.86208102E+00  3.17110274E-01  7.86656375E+00
  14   14   14     F    9   --   1.09663344E+02  9.86145815E+00 -5.45798059E-01  7.86348882E+00
  15   15   15     F    9   --   9.84441874E+01  9.84707748E+00 -1.47578629E+00  7.87749372E+00
  16   16   16     F    9   --   1.02604234E+02  9.82480015E+00  4.73140054E-01  7.86560125E+00
  17   17   17     F    9   --   8.98865280E+01  9.88527589E+00  3.93777174E-01  7.86582599E+00
  18   18   18     F    9   --   9.28784524E+01  9.84924489E+00  8.52943102E-01  7.86666209E+00
  19   19   19     F    9   --   1.04545832E+02  9.83361685E+00 -1.84105522E-01  7.86407044E+00
  20   20   20     F    9   --   1.02298106E+02  9.86519740E+00 -1.32368370E+00  7.86719131E+00
  21   21   21     F    9   --   1.09930947E+02  9.88921115E+00 -1.33760073E-02  7.86803544E+00
  22   22   22     F    9   --   8.93370606E+01  9.89299610E+00 -1.20886486E-01  7.86233989E+00
  23   23   23     F    9   --   8.78569969E+01  9.96634926E+00  3.58484601E-01  7.86483811E+00
  24   24   24     F    9   --   1.07007128E+02  9.80497825E+00 -1.21249615E+00  7.87605665E+00
  25   25   25     F    9   --   1.13808019E+02  9.84017175E+00  1.39047278E-01  7.86660636E+00
  26   26   26     F    9   --   1.04077071E+02  9.92373588E+00 -4.13417753E-01  7.86951874E+00
  27   27   27     F    9   --   9.08107983E+01  9.83982610E+00  1.29999898E-01  7.85996095E+00
  28   28   28     F    9   --   8.62011199E+01  9.83284544E+00 -1.83051856E-01  7.87204904E+00
  29   29   29     F    9   --   9.51326566E+01  9.83422326E+00  2.16473430E-01  7.86888667E+00
  30   30   30     F    9   --   1.09955352E+02  9.96028171E+00 -6.05569011E-01  7.88872727E+00
  31   31   31     F    9   --   1.27015003E+02  9.82647105E+00  2.59657010E-02  7.89202990E+00
  32   32   32     F    9   --   1.31065226E+02  9.87762669E+00  3.81196339E-01  7.88793136E+00
  33   33   33     F    9   --   1.23968078E+02  9.93081364E+00 -8.11563435E-01  7.89513327E+00
  34   34   34     F    9   --   1.24490070E+02  9.86334860E+00  1.98819732E-02  7.89525809E+00
  35   35   35     F    9   --   1.22664257E+02  9.86458018E+00  4.01212918E-01  7.89298989E+00
  36   36   36     F    9   --   9.11454778E+01  9.81487749E+00 -6.42512320E-01  7.87776268E+00
  37   37   37     F    9   --   8.74883261E+01  9.82794123E+00  9.05254932E-01  7.87663827E+00
  38   38   38     F    9   --   9.64669634E+01  1.01458400E+01  7.14690747E-01  7.87524914E+00
  39   39   39     F    9   --   1.03822261E+02  9.82452177E+00  1.93794623E-01  7.87256850E+00
  40   40   40     F    9   --   9.67891647E+01  9.89458740E+00 -1.32034778E+00  7.86774690E+00
  41   41   41     F    9   --   8.56465025E+01  9.86264920E+00  1.23629269E-01  7.87930111E+00
  42   42   42     F    9   --   8.85806250E+01  9.85679351E+00  1.51374971E-01  7.87506854E+00
  43   43   43     F    9   --   1.04350282E+02  9.88183493E+00 -1.29169845E-01  7.87575426E+00
  44   44   44     F    9   --   8.91505895E+01  9.83986612E+00 -5.33521781E-01  7.85712868E+00
  45   45   45     F    9   --   8.72688356E+01  1.00917595E+01 -2.40968643E+00  7.87317766E+00
  46   46   46     F    9   --   9.86631988E+01  9.96393523E+00 -6.96746023E-01  7.87325957E+00
  47   47   47     F    9   --   8.92954978E+01  9.80521020E+00  1.38103579E+00  7.86906002E+00
  48   48   48     Na   11  --   5.72916417E+01  1.01800527E+01 -1.09200336E+00  6.09929803E+00
  49   49   49     Na   11  --   5.53986237E+01  1.00380387E+01 -8.78933612E-01  6.10535534E+00
  50   50   50     Na   11  --   6.70083559E+01  1.00430021E+01  2.13669775E-02  6.08487582E+00
  51   51   51     Na   11  --   5.54453833E+01  1.00872121E+01  1.59497653E+00  6.10731178E+00
  52   52   52     Na   11  --   5.85628571E+01  1.00598864E+01  4.61977606E-02  6.10004275E+00
  53   53   53     Na   11  --   5.15536056E+01  1.00963151E+01 -5.53514037E-01  6.10377685E+00
  54   54   54     Na   11  --   5.61822449E+01  9.96199620E+00  2.79137877E-01  6.09521486E+00
  55   55   55     Si   14  --   1.62846517E+01  1.04965299E+01  1.42065038E+00  6.67656358E-01
  56   56   56     Si   14  --   1.62149509E+01  1.03231349E+01  2.89386146E+00  6.66394823E-01
  57   57   57     Si   14  --   1.64140472E+01  1.03402486E+01  8.71067889E-01  6.70481229E-01
  58   58   58     Si   14  --   1.63451291E+01  1.07282242E+01  1.16287643E+00  6.68329313E-01
  59   59   59     Si   14  --   1.62648841E+01  1.06166679E+01 -1.27727530E+00  6.72959450E-01
  60   60   60     Si   14  --   1.63231991E+01  1.04489184E+01  5.00770701E-01  6.68645658E-01
  61   61   61     K    19  --   1.27935039E+02  1.81086121E+01  1.43811149E-01  8.09274585E+00
  62   62   62     K    19  --   1.35292357E+02  1.76640684E+01  1.15090850E+00  8.09071916E+00
  63   63   63     K    19  --   1.35630622E+02  1.88065900E+01 -1.16857500E-01  8.08391728E+00
------------------------------------------------------------------------------------------------
  Sum                            4.97858770E+03  5.89243300E+02  4.56405747E-12  3.94000003E+02
```

critic2 took 17.1 s, reading the grids included, with 16 threads (AMD EPYC).

Then they were found with those settings in the hybrid HSE06.

```
       N       E                     dE             d eps       ncg     rms          rms(c)
DAV:   1    -0.423642029577E+03   -0.42364E+03   -0.34999E+00  1072   0.879E+00    0.325E+00
DAV:   2    -0.423678750321E+03   -0.36721E-01   -0.31635E-01  1312   0.274E+00    0.278E+00
DAV:   3    -0.423672407486E+03    0.63428E-02   -0.28877E-02  1288   0.756E-01    0.214E+00
DAV:   4    -0.423669248238E+03    0.31592E-02   -0.79889E-03   864   0.430E-01    0.164E+00
DAV:   5    -0.423667983253E+03    0.12650E-02   -0.22872E-03   576   0.240E-01    0.125E+00
DAV:   6    -0.423667361670E+03    0.62158E-03   -0.11699E-03   488   0.199E-01    0.945E-01
DAV:   7    -0.423667069261E+03    0.29241E-03   -0.10439E-03   464   0.195E-01    0.715E-01
DAV:   8    -0.423666953894E+03    0.11537E-03   -0.91706E-04   464   0.182E-01    0.540E-01
DAV:   9    -0.423666934097E+03    0.19797E-04   -0.80873E-04   488   0.169E-01    0.410E-01
DAV:  10    -0.423666957871E+03   -0.23774E-04   -0.67498E-04   488   0.151E-01    0.311E-01
DAV:  11    -0.423666995292E+03   -0.37421E-04   -0.52678E-04   464   0.136E-01    0.237E-01
DAV:  12    -0.423667031886E+03   -0.36594E-04   -0.40360E-04   464   0.118E-01    0.181E-01
DAV:  13    -0.423667062483E+03   -0.30597E-04   -0.29897E-04   464   0.103E-01    0.139E-01
DAV:  14    -0.423667085590E+03   -0.23107E-04   -0.21668E-04   464   0.870E-02
   1 F= -.42366709E+03 E0= -.42366709E+03  d E =-.181957E-12
```

```
* Integrated atomic properties
# Integrable properties 1 to 4
# Id   cp   ncp   Name  Z   mult     Volume            Pop             Lap          electrons
  1    1    1      Li   3   --   2.17019434E+01  2.08687134E+00  1.11600726E-02  2.08740610E+00
  2    2    2      Li   3   --   2.16328988E+01  2.09308643E+00 -5.44795979E-01  2.09225412E+00
  3    3    3      Li   3   --   2.01660655E+01  2.09405155E+00  1.82277269E-02  2.09502307E+00
  4    4    4      Li   3   --   2.01041815E+01  2.09617005E+00  1.39351570E-03  2.09694867E+00
  5    5    5      Li   3   --   2.12843260E+01  2.09434016E+00  6.29590276E-02  2.09410091E+00
  6    6    6      Li   3   --   2.14785819E+01  2.09391491E+00 -1.31488716E-01  2.09476781E+00
  7    7    7      Li   3   --   2.04109734E+01  2.09612878E+00 -3.84655246E-02  2.09627582E+00
  8    8    8      Li   3   --   1.97690006E+01  2.09232797E+00 -6.93688306E-03  2.09296689E+00
  9    9    9      O    8   --   8.94248099E+01  9.62154854E+00 -3.92370926E-01  7.60453402E+00
  10   10   10     O    8   --   8.65684264E+01  9.61322330E+00 -3.42277060E-03  7.61857558E+00
  11   11   11     O    8   --   9.05016299E+01  9.59922450E+00  2.74782149E-01  7.60175210E+00
  12   12   12     F    9   --   1.08236867E+02  9.85992112E+00 -2.92178074E-01  7.86069992E+00
  13   13   13     F    9   --   9.71435321E+01  9.85998949E+00  3.94664284E-01  7.86460826E+00
  14   14   14     F    9   --   1.09603381E+02  9.85979137E+00 -5.53326448E-01  7.86181368E+00
  15   15   15     F    9   --   9.84265573E+01  9.84539009E+00 -1.62269503E+00  7.87572021E+00
  16   16   16     F    9   --   1.02448473E+02  9.82315600E+00  4.75519542E-01  7.86411862E+00
  17   17   17     F    9   --   8.98369858E+01  9.88331905E+00  3.75952058E-01  7.86388392E+00
  18   18   18     F    9   --   9.28047407E+01  9.84763193E+00  8.07347892E-01  7.86512832E+00
  19   19   19     F    9   --   1.04474921E+02  9.83221713E+00 -1.70078729E-01  7.86265923E+00
  20   20   20     F    9   --   1.02302545E+02  9.86383459E+00 -1.39196370E+00  7.86582606E+00
  21   21   21     F    9   --   1.09890374E+02  9.88748678E+00 -2.01202704E-02  7.86651304E+00
  22   22   22     F    9   --   8.92554993E+01  9.89157473E+00 -1.34018566E-01  7.86098678E+00
  23   23   23     F    9   --   8.77200914E+01  9.96447232E+00  3.25848539E-01  7.86305135E+00
  24   24   24     F    9   --   1.06932037E+02  9.80263881E+00 -1.17275152E+00  7.87388995E+00
  25   25   25     F    9   --   1.13843418E+02  9.83898286E+00  3.74481528E-02  7.86566310E+00
  26   26   26     F    9   --   1.04015517E+02  9.92231604E+00 -4.12512090E-01  7.86805756E+00
  27   27   27     F    9   --   9.07817122E+01  9.83885578E+00  1.60119274E-01  7.85901594E+00
  28   28   28     F    9   --   8.60458595E+01  9.83083999E+00 -2.74354332E-01  7.87000870E+00
  29   29   29     F    9   --   9.49976462E+01  9.83168152E+00  2.08915421E-01  7.86623066E+00
  30   30   30     F    9   --   1.09612683E+02  9.95853167E+00 -6.06568650E-01  7.88695525E+00
  31   31   31     F    9   --   1.26723731E+02  9.82521560E+00  3.04045418E-02  7.89078956E+00
  32   32   32     F    9   --   1.30765793E+02  9.87687823E+00  3.71034837E-01  7.88727800E+00
  33   33   33     F    9   --   1.23717713E+02  9.93101604E+00 -8.37561315E-01  7.89526817E+00
  34   34   34     F    9   --   1.24277140E+02  9.86213285E+00  1.96609103E-02  7.89404484E+00
  35   35   35     F    9   --   1.22376984E+02  9.86301700E+00  4.28537035E-01  7.89139125E+00
  36   36   36     F    9   --   9.11129407E+01  9.81286716E+00 -6.20868605E-01  7.87571843E+00
  37   37   37     F    9   --   8.73556100E+01  9.82533709E+00  7.97010475E-01  7.87408582E+00
  38   38   38     F    9   --   9.64525915E+01  1.01436075E+01  6.96673490E-01  7.87320950E+00
  39   39   39     F    9   --   1.03684898E+02  9.82202433E+00  2.77927187E-01  7.86995804E+00
  40   40   40     F    9   --   9.67048119E+01  9.89266627E+00 -1.29688103E+00  7.86593698E+00
  41   41   41     F    9   --   8.55290366E+01  9.86018031E+00  1.36951890E-01  7.87682053E+00
  42   42   42     F    9   --   8.84762425E+01  9.85455841E+00  1.36632773E-01  7.87277954E+00
  43   43   43     F    9   --   1.04356080E+02  9.87953260E+00 -1.23598220E-01  7.87349212E+00
  44   44   44     F    9   --   8.91021717E+01  9.83857744E+00 -4.79502605E-01  7.85590188E+00
  45   45   45     F    9   --   8.71764347E+01  1.00893138E+01 -2.49245064E+00  7.87081128E+00
  46   46   46     F    9   --   9.86340917E+01  9.96215549E+00 -6.26788596E-01  7.87153871E+00
  47   47   47     F    9   --   8.92846555E+01  9.80401398E+00  1.21681831E+00  7.86790336E+00
  48   48   48     Na   11  --   5.75657899E+01  1.01790812E+01 -7.60033903E-01  6.09842163E+00
  49   49   49     Na   11  --   5.55860236E+01  1.00368367E+01 -8.58560425E-01  6.10428384E+00
  50   50   50     Na   11  --   6.73415018E+01  1.00423854E+01 -6.35105060E-03  6.08440336E+00
  51   51   51     Na   11  --   5.56223315E+01  1.00860188E+01  1.58463725E+00  6.10618496E+00
  52   52   52     Na   11  --   5.87693548E+01  1.00589256E+01  4.04510026E-02  6.09923659E+00
  53   53   53     Na   11  --   5.16984797E+01  1.00951119E+01 -5.05404369E-01  6.10265439E+00
  54   54   54     Na   11  --   5.63950322E+01  9.96101312E+00  3.19808524E-01  6.09436881E+00
  55   55   55     Si   14  --   1.64327125E+01  1.05130476E+01  1.44671172E+00  6.83556945E-01
  56   56   56     Si   14  --   1.63628132E+01  1.03396646E+01  2.92507322E+00  6.82283503E-01
  57   57   57     Si   14  --   1.65636926E+01  1.03567698E+01  8.33283925E-01  6.86379934E-01
  58   58   58     Si   14  --   1.64923836E+01  1.07446253E+01  1.20828169E+00  6.84118547E-01
  59   59   59     Si   14  --   1.64134643E+01  1.06331687E+01 -1.29741963E+00  6.88855083E-01
  60   60   60     Si   14  --   1.64696944E+01  1.04653119E+01  5.68006743E-01  6.84401675E-01
  61   61   61     K    19  --   1.28146704E+02  1.81034825E+01  1.36570029E-01  8.08816659E+00
  62   62   62     K    19  --   1.35617863E+02  1.76593247E+01  1.12052157E+00  8.08640503E+00
  63   63   63     K    19  --   1.35963252E+02  1.88020810E+01  2.24133820E-01  8.07991840E+00
------------------------------------------------------------------------------------------------
  Sum                            4.97858770E+03  5.89243462E+02  1.07089337E-12  3.94000003E+02
```

The error bar is the root of the sum of the squares of the two changes in each element's mean. It covers the settings and the choice between these two functionals, and not the choice of how to divide space.

| Element | First run (e) | Lighter settings (e) | HSE06 (e) | ± |
| --- | --- | --- | --- | --- |
| K | +0.912 | +0.911 | +0.915 | 0.004 |
| Na | +0.901 | +0.901 | +0.901 | 0.001 |
| Li | +0.908 | +0.908 | +0.906 | 0.002 |
| Si | +3.332 | +3.331 | +3.315 | 0.016 |
| O | -1.620 | -1.618 | -1.608 | 0.010 |
| F | -0.873 | -0.873 | -0.871 | 0.002 |

Hirshfeld's rule divides space otherwise. It shares the density at each point among the atoms in proportion to their free, neutral densities, and usually gives smaller charges. Here it was applied to the smooth valence density of the first run.

```
* Integrated atomic properties
# Integrable properties 1 to 4
# Id   cp   ncp   Name  Z   mult     Volume            Pop             Lap          electrons
  1    1    1      Li   3   --   8.36509691E+01  2.78661944E+00  2.87976645E+00  2.76842107E+00
  2    2    2      Li   3   --   8.88242905E+01  2.78110374E+00  2.71016814E+00  2.76989893E+00
  3    3    3      Li   3   --   7.02473920E+01  2.81932517E+00  2.86804495E+00  2.79604931E+00
  4    4    4      Li   3   --   7.93173993E+01  2.80289572E+00  2.80648396E+00  2.78622904E+00
  5    5    5      Li   3   --   9.17106234E+01  2.77390759E+00  2.68908427E+00  2.76056334E+00
  6    6    6      Li   3   --   8.83450954E+01  2.77947514E+00  2.72389312E+00  2.76519347E+00
  7    7    7      Li   3   --   8.05099267E+01  2.80411442E+00  2.88284176E+00  2.78641076E+00
  8    8    8      Li   3   --   7.95979484E+01  2.80884274E+00  2.90775246E+00  2.78815569E+00
  9    9    9      O    8   --   5.22053070E+01  8.35301082E+00 -2.89777254E+00  6.29881015E+00
  10   10   10     O    8   --   5.06495003E+01  8.32732170E+00 -2.92822814E+00  6.30652534E+00
  11   11   11     O    8   --   5.22946375E+01  8.32834632E+00 -2.92959927E+00  6.29101092E+00
  12   12   12     F    9   --   6.43900356E+01  9.16614794E+00 -2.48365024E+00  7.18678435E+00
  13   13   13     F    9   --   6.05512960E+01  9.20991276E+00 -2.59698164E+00  7.16524986E+00
  14   14   14     F    9   --   6.62267164E+01  9.38119111E+00 -2.51272521E+00  7.17694720E+00
  15   15   15     F    9   --   5.89981815E+01  9.24974577E+00 -2.81845401E+00  7.12243640E+00
  16   16   16     F    9   --   6.18106366E+01  9.26302390E+00 -2.51457536E+00  7.18385576E+00
  17   17   17     F    9   --   5.75294947E+01  9.21969274E+00 -2.67914308E+00  7.14953748E+00
  18   18   18     F    9   --   5.88708817E+01  9.17371651E+00 -2.57488358E+00  7.16284956E+00
  19   19   19     F    9   --   6.36138468E+01  9.16133047E+00 -2.56145680E+00  7.16097147E+00
  20   20   20     F    9   --   6.21980136E+01  9.16359921E+00 -2.60022448E+00  7.16551967E+00
  21   21   21     F    9   --   6.48337602E+01  9.24172524E+00 -2.62577267E+00  7.14730461E+00
  22   22   22     F    9   --   5.92136683E+01  9.15554141E+00 -2.51693471E+00  7.17344552E+00
  23   23   23     F    9   --   5.76400139E+01  9.19964927E+00 -2.58286502E+00  7.16329918E+00
  24   24   24     F    9   --   6.22583710E+01  9.19888126E+00 -2.62843619E+00  7.15982652E+00
  25   25   25     F    9   --   6.67532818E+01  9.22724818E+00 -2.52852148E+00  7.17317521E+00
  26   26   26     F    9   --   6.31707208E+01  9.12865976E+00 -2.61190333E+00  7.15379715E+00
  27   27   27     F    9   --   6.08339963E+01  9.17566026E+00 -2.50578629E+00  7.17485944E+00
  28   28   28     F    9   --   5.70796898E+01  9.22138849E+00 -2.56134626E+00  7.17884324E+00
  29   29   29     F    9   --   5.99918882E+01  9.17302772E+00 -2.63371195E+00  7.15138964E+00
  30   30   30     F    9   --   6.40576819E+01  9.37952936E+00 -2.10323355E+00  7.32545048E+00
  31   31   31     F    9   --   6.74359179E+01  9.31063625E+00 -2.06916188E+00  7.33328274E+00
  32   32   32     F    9   --   6.93097175E+01  9.34199590E+00 -2.06314948E+00  7.33065234E+00
  33   33   33     F    9   --   6.82719275E+01  9.28268419E+00 -2.15307943E+00  7.32372728E+00
  34   34   34     F    9   --   6.70897267E+01  9.30911748E+00 -2.12104741E+00  7.32418032E+00
  35   35   35     F    9   --   6.60105943E+01  9.30321224E+00 -2.15809845E+00  7.31273231E+00
  36   36   36     F    9   --   5.74368642E+01  9.12402815E+00 -2.69026935E+00  7.15162189E+00
  37   37   37     F    9   --   5.56824904E+01  9.10991511E+00 -2.74033139E+00  7.13980099E+00
  38   38   38     F    9   --   5.91807331E+01  9.16141013E+00 -2.66394285E+00  7.15335906E+00
  39   39   39     F    9   --   6.17325591E+01  9.25412228E+00 -2.63971644E+00  7.15176056E+00
  40   40   40     F    9   --   6.11315490E+01  9.14467413E+00 -2.55145241E+00  7.16369129E+00
  41   41   41     F    9   --   5.48556848E+01  9.24308589E+00 -2.77120439E+00  7.13961894E+00
  42   42   42     F    9   --   5.65801723E+01  9.16713940E+00 -2.66710840E+00  7.15883434E+00
  43   43   43     F    9   --   6.15742943E+01  9.15223358E+00 -2.67796439E+00  7.14850619E+00
  44   44   44     F    9   --   6.00403842E+01  9.14325982E+00 -2.51768518E+00  7.16308165E+00
  45   45   45     F    9   --   5.69452694E+01  9.19100142E+00 -2.63621937E+00  7.15868543E+00
  46   46   46     F    9   --   6.10460160E+01  9.13189199E+00 -2.67682309E+00  7.14366744E+00
  47   47   47     F    9   --   5.79600032E+01  9.13352212E+00 -2.62369817E+00  7.15332114E+00
  48   48   48     Na   11  --   1.06159375E+02  1.08258520E+01  2.24975956E+00  6.69771287E+00
  49   49   49     Na   11  --   1.07019522E+02  1.06161616E+01  2.25156296E+00  6.70239637E+00
  50   50   50     Na   11  --   1.39559174E+02  1.05878161E+01  2.18503536E+00  6.64463529E+00
  51   51   51     Na   11  --   1.10180201E+02  1.06656521E+01  2.16907193E+00  6.69103030E+00
  52   52   52     Na   11  --   1.25990379E+02  1.06495161E+01  2.25250829E+00  6.68573452E+00
  53   53   53     Na   11  --   9.79795102E+01  1.07320804E+01  2.47019255E+00  6.73605522E+00
  54   54   54     Na   11  --   1.09408459E+02  1.06860096E+01  2.37692217E+00  6.71322479E+00
  55   55   55     Si   14  --   9.95846690E+01  1.34706503E+01  8.94721368E+00  3.57676036E+00
  56   56   56     Si   14  --   9.57911583E+01  1.34474590E+01  8.90238955E+00  3.56756551E+00
  57   57   57     Si   14  --   1.01757985E+02  1.34491619E+01  8.87145252E+00  3.55912731E+00
  58   58   58     Si   14  --   9.99052345E+01  1.32766648E+01  8.87275227E+00  3.55581535E+00
  59   59   59     Si   14  --   9.96805557E+01  1.33133331E+01  8.99356329E+00  3.58887731E+00
  60   60   60     Si   14  --   1.00250996E+02  1.33455880E+01  8.84898813E+00  3.55258031E+00
  61   61   61     K    19  --   1.79023371E+02  1.94521217E+01  2.74119248E+00  8.64124302E+00
  62   62   62     K    19  --   1.89337059E+02  1.85902335E+01  2.54169694E+00  8.61910644E+00
  63   63   63     K    19  --   1.87300880E+02  1.85458352E+01  2.67482107E+00  8.62479959E+00
------------------------------------------------------------------------------------------------
  Sum                            4.97858770E+03  5.90612700E+02 -4.91464647E-11  3.93999999E+02
```

critic2 took 39.5 s, reading the grids included, with 16 threads (AMD EPYC).

| Element | Valence | Mean N | Hirshfeld charge (e) | Bader charge (e) |
| --- | --- | --- | --- | --- |
| K | 9 | 8.628 | +0.372 | +0.912 |
| Na | 7 | 6.696 | +0.304 | +0.901 |
| Li | 3 | 2.778 | +0.222 | +0.908 |
| Si | 4 | 3.567 | +0.433 | +3.332 |
| O | 6 | 6.299 | -0.299 | -1.620 |
| F | 7 | 7.187 | -0.187 | -0.873 |

The nominal charges are oxidation states that were assumed with the composition, and not calculated, so they need not be this structure's. Against them the mean Bader charges are K +0.91 for +1 (91%), Na +0.90 for +1 (90%), Li +0.91 for +1 (91%), Si +3.33 for +4 (83%), O -1.62 for -2 (81%) and F -0.87 for -1 (87%).

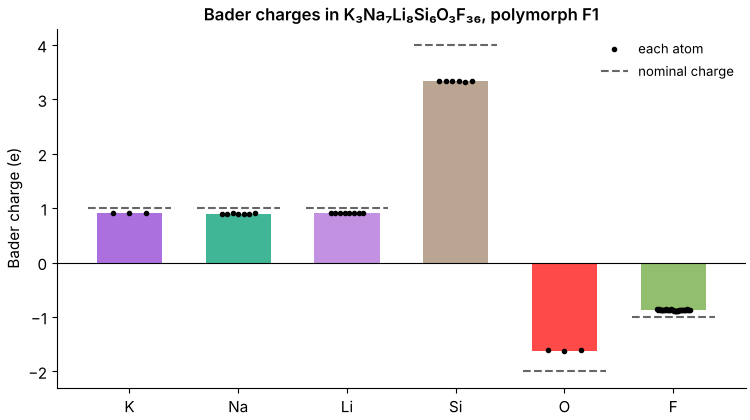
The Bader charge of each atom (dots) and each element's mean (bars), with the assumed nominal charges (dashed).

Neighbours are pairs with no third atom in the sphere that they span, and within 1.2 times either atom's nearest distance, with each distance scaled by the two covalent radii. A contact with under a fifth of the density of the densest one between the same elements is left out, as is one whose line dips twice. Along each pair's straight line the density of all electrons was interpolated, and its least value found. That lies close to the bond critical point of an unbent bond. It is low where closed shells touch, and higher where electrons are shared. Its place divides the distance into two radii.

| Pair | Distance (Å) | In the cell | Least density (e/Å³) | First radius (Å) | Second radius (Å) |
| --- | --- | --- | --- | --- | --- |
| Si2–O3 | 1.663 | 1 | 0.964 | 0.68 | 0.98 |
| Si1–O3 | 1.678 | 1 | 0.924 | 0.69 | 0.99 |
| Si5–O1 | 1.679 | 1 | 0.931 | 0.69 | 0.99 |
| Si4–O1 | 1.680 | 1 | 0.934 | 0.69 | 0.99 |
| Si6–O2 | 1.695 | 1 | 0.901 | 0.69 | 1.00 |
| Si3–O2 | 1.700 | 1 | 0.888 | 0.70 | 1.00 |
| Si5–F33 | 1.669 | 1 | 0.852 | 0.68 | 0.98 |
| Si2–F16 | 1.679 | 1 | 0.825 | 0.69 | 0.99 |
| Si6–F8 | 1.687 | 1 | 0.807 | 0.69 | 1.00 |
| Si3–F15 | 1.694 | 1 | 0.792 | 0.69 | 1.00 |
| Si6–F18 | 1.701 | 1 | 0.770 | 0.70 | 1.00 |
| Si4–F10 | 1.702 | 1 | 0.776 | 0.70 | 1.00 |
| Si1–F35 | 1.704 | 1 | 0.772 | 0.70 | 1.01 |
| Si4–F36 | 1.704 | 1 | 0.768 | 0.70 | 1.01 |
| Si1–F11 | 1.706 | 1 | 0.766 | 0.70 | 1.01 |
| Si1–F29 | 1.709 | 1 | 0.754 | 0.70 | 1.01 |
| Si3–F3 | 1.712 | 1 | 0.760 | 0.70 | 1.01 |
| Si6–F28 | 1.713 | 1 | 0.751 | 0.70 | 1.01 |
| Si5–F14 | 1.716 | 1 | 0.749 | 0.70 | 1.01 |
| Si2–F12 | 1.717 | 1 | 0.738 | 0.70 | 1.01 |
| Si3–F32 | 1.723 | 1 | 0.725 | 0.71 | 1.02 |
| Si2–F34 | 1.724 | 1 | 0.717 | 0.71 | 1.02 |
| Si5–F7 | 1.725 | 1 | 0.725 | 0.71 | 1.02 |
| Si2–F6 | 1.726 | 1 | 0.732 | 0.71 | 1.02 |
| Si6–F4 | 1.726 | 1 | 0.730 | 0.71 | 1.02 |
| Si4–F2 | 1.729 | 1 | 0.719 | 0.71 | 1.02 |
| Si3–F9 | 1.731 | 1 | 0.713 | 0.71 | 1.02 |
| Si4–F13 | 1.733 | 1 | 0.703 | 0.71 | 1.02 |
| Si5–F27 | 1.733 | 1 | 0.705 | 0.71 | 1.02 |
| Si3–F25 | 1.735 | 1 | 0.699 | 0.71 | 1.02 |
| Si1–F17 | 1.740 | 1 | 0.691 | 0.71 | 1.03 |
| Si4–F26 | 1.744 | 1 | 0.682 | 0.72 | 1.03 |
| Si1–F1 | 1.750 | 1 | 0.689 | 0.72 | 1.03 |
| Si5–F5 | 1.757 | 1 | 0.667 | 0.72 | 1.04 |
| Si2–F30 | 1.759 | 1 | 0.653 | 0.72 | 1.04 |
| Si6–F31 | 1.768 | 1 | 0.637 | 0.72 | 1.04 |
| Li3–O2 | 1.951 | 1 | 0.203 | 0.72 | 1.23 |
| Li8–F23 | 1.781 | 1 | 0.275 | 0.69 | 1.09 |
| Li7–F19 | 1.788 | 1 | 0.267 | 0.70 | 1.09 |
| Li1–F20 | 1.805 | 1 | 0.256 | 0.69 | 1.12 |
| Li5–F19 | 1.809 | 1 | 0.249 | 0.71 | 1.10 |
| Li7–F21 | 1.822 | 1 | 0.243 | 0.71 | 1.11 |
| Li4–F23 | 1.828 | 1 | 0.239 | 0.69 | 1.13 |
| Li3–F24 | 1.831 | 1 | 0.237 | 0.70 | 1.14 |
| Li6–F22 | 1.836 | 1 | 0.231 | 0.72 | 1.12 |
| Li4–F22 | 1.843 | 1 | 0.229 | 0.70 | 1.14 |
| Li3–F34 | 1.844 | 1 | 0.218 | 0.72 | 1.12 |
| Li5–F24 | 1.846 | 1 | 0.221 | 0.72 | 1.13 |
| Li4–F26 | 1.848 | 1 | 0.208 | 0.72 | 1.13 |
| Li6–F21 | 1.851 | 1 | 0.222 | 0.70 | 1.15 |
| Li5–F20 | 1.854 | 1 | 0.218 | 0.70 | 1.15 |
| Li4–F32 | 1.856 | 1 | 0.206 | 0.72 | 1.13 |
| Li2–F19 | 1.859 | 1 | 0.213 | 0.71 | 1.15 |
| Li2–F20 | 1.865 | 1 | 0.210 | 0.71 | 1.16 |
| Li8–F17 | 1.867 | 1 | 0.205 | 0.73 | 1.14 |
| Li6–F24 | 1.875 | 1 | 0.205 | 0.71 | 1.16 |
| Li8–F25 | 1.875 | 1 | 0.191 | 0.73 | 1.14 |
| Li1–F27 | 1.877 | 1 | 0.191 | 0.73 | 1.14 |
| Li7–F2 | 1.890 | 1 | 0.182 | 0.74 | 1.15 |
| Li2–F23 | 1.901 | 1 | 0.190 | 0.72 | 1.18 |
| Li5–F28 | 1.913 | 1 | 0.169 | 0.75 | 1.17 |
| Li7–F6 | 1.913 | 1 | 0.172 | 0.75 | 1.17 |
| Li2–F22 | 1.919 | 1 | 0.181 | 0.73 | 1.19 |
| Li6–F30 | 1.956 | 1 | 0.148 | 0.76 | 1.19 |
| Li1–F31 | 1.958 | 1 | 0.157 | 0.74 | 1.21 |
| Li8–F18 | 1.961 | 1 | 0.147 | 0.76 | 1.20 |
| Li1–F13 | 1.989 | 1 | 0.140 | 0.76 | 1.23 |
| Li3–F4 | 2.051 | 1 | 0.121 | 0.78 | 1.27 |
| Li8–F35 | 2.111 | 1 | 0.102 | 0.80 | 1.31 |
| Na1–F19 | 2.133 | 1 | 0.204 | 0.98 | 1.15 |
| Na4–F24 | 2.135 | 1 | 0.205 | 0.98 | 1.15 |
| Na1–F30 | 2.155 | 1 | 0.186 | 0.99 | 1.16 |
| Na5–F20 | 2.156 | 1 | 0.191 | 0.99 | 1.16 |
| Na1–F11 | 2.183 | 1 | 0.173 | 1.00 | 1.18 |
| Na2–F21 | 2.184 | 1 | 0.181 | 1.00 | 1.18 |
| Na5–F5 | 2.229 | 1 | 0.148 | 1.03 | 1.20 |
| Na6–F36 | 2.230 | 1 | 0.141 | 1.03 | 1.20 |
| Na3–F21 | 2.231 | 1 | 0.155 | 1.03 | 1.20 |
| Na6–F12 | 2.232 | 1 | 0.151 | 1.03 | 1.21 |
| Na5–F1 | 2.233 | 1 | 0.154 | 1.03 | 1.21 |
| Na4–F7 | 2.238 | 1 | 0.151 | 1.03 | 1.21 |
| Na6–F31 | 2.247 | 1 | 0.141 | 1.03 | 1.21 |
| Na5–F13 | 2.249 | 1 | 0.141 | 1.03 | 1.21 |
| Na3–F23 | 2.261 | 1 | 0.143 | 1.04 | 1.22 |
| Na2–F12 | 2.264 | 1 | 0.136 | 1.04 | 1.22 |
| Na6–F17 | 2.282 | 1 | 0.130 | 1.05 | 1.23 |
| Na4–F9 | 2.291 | 1 | 0.127 | 1.05 | 1.24 |
| Na7–F29 | 2.302 | 1 | 0.116 | 1.06 | 1.24 |
| Na2–F14 | 2.304 | 1 | 0.127 | 1.06 | 1.24 |
| Na5–F29 | 2.307 | 1 | 0.125 | 1.06 | 1.25 |
| Na4–F27 | 2.326 | 1 | 0.120 | 1.07 | 1.26 |
| Na4–F31 | 2.329 | 1 | 0.116 | 1.07 | 1.26 |
| Na7–F34 | 2.340 | 1 | 0.105 | 1.08 | 1.26 |
| Na3–F18 | 2.359 | 1 | 0.103 | 1.09 | 1.27 |
| Na7–F10 | 2.360 | 1 | 0.106 | 1.09 | 1.27 |
| Na2–F26 | 2.361 | 1 | 0.107 | 1.09 | 1.27 |
| Na4–F5 | 2.362 | 1 | 0.109 | 1.09 | 1.28 |
| Na6–F7 | 2.373 | 1 | 0.097 | 1.09 | 1.28 |
| Na1–F26 | 2.390 | 1 | 0.096 | 1.10 | 1.29 |
| Na2–F7 | 2.396 | 1 | 0.099 | 1.10 | 1.29 |
| Na7–F8 | 2.411 | 1 | 0.091 | 1.11 | 1.30 |
| Na6–F25 | 2.427 | 1 | 0.088 | 1.12 | 1.31 |
| Na3–F3 | 2.449 | 1 | 0.082 | 1.13 | 1.32 |
| Na7–F33 | 2.482 | 1 | 0.076 | 1.14 | 1.34 |
| Na2–F30 | 2.542 | 1 | 0.067 | 1.14 | 1.40 |
| Na3–F10 | 2.576 | 1 | 0.056 | 1.18 | 1.39 |
| Na7–F32 | 2.640 | 1 | 0.051 | 1.19 | 1.45 |
| Na6–F9 | 2.647 | 1 | 0.052 | 1.19 | 1.46 |
| Na4–F4 | 2.711 | 1 | 0.047 | 1.22 | 1.49 |
| Na7–O1 | 2.410 | 1 | 0.118 | 1.08 | 1.33 |
| Na6–O3 | 2.468 | 1 | 0.104 | 1.09 | 1.38 |
| Na2–O1 | 2.473 | 1 | 0.107 | 1.09 | 1.38 |
| Na7–O2 | 2.591 | 1 | 0.077 | 1.14 | 1.45 |
| Na1–O3 | 2.625 | 1 | 0.073 | 1.16 | 1.47 |
| K2–F16 | 2.543 | 1 | 0.140 | 1.32 | 1.22 |
| K3–F17 | 2.549 | 1 | 0.143 | 1.33 | 1.22 |
| K2–F22 | 2.604 | 1 | 0.133 | 1.35 | 1.25 |
| K1–F11 | 2.607 | 1 | 0.125 | 1.36 | 1.25 |
| K3–F12 | 2.651 | 1 | 0.112 | 1.38 | 1.27 |
| K1–F8 | 2.667 | 1 | 0.104 | 1.39 | 1.28 |
| K1–F15 | 2.670 | 1 | 0.101 | 1.39 | 1.28 |
| K2–F35 | 2.694 | 1 | 0.096 | 1.40 | 1.29 |
| K3–F9 | 2.709 | 1 | 0.098 | 1.41 | 1.30 |
| K2–F5 | 2.720 | 1 | 0.097 | 1.41 | 1.31 |
| K3–F2 | 2.732 | 1 | 0.092 | 1.42 | 1.31 |
| K1–F34 | 2.737 | 1 | 0.092 | 1.42 | 1.31 |
| K1–F33 | 2.740 | 1 | 0.091 | 1.42 | 1.32 |
| K1–F14 | 2.741 | 1 | 0.092 | 1.43 | 1.32 |
| K2–F33 | 2.758 | 1 | 0.086 | 1.43 | 1.32 |
| K1–F16 | 2.792 | 1 | 0.081 | 1.45 | 1.34 |
| K1–F6 | 2.799 | 1 | 0.080 | 1.46 | 1.34 |
| K3–F16 | 2.835 | 1 | 0.073 | 1.47 | 1.36 |
| K3–F11 | 2.853 | 1 | 0.069 | 1.48 | 1.37 |
| K2–F3 | 2.860 | 1 | 0.069 | 1.49 | 1.37 |
| K2–F1 | 2.866 | 1 | 0.063 | 1.49 | 1.38 |
| K1–F29 | 2.867 | 1 | 0.070 | 1.49 | 1.38 |
| K3–F36 | 2.875 | 1 | 0.067 | 1.50 | 1.38 |
| K2–F25 | 2.884 | 1 | 0.064 | 1.50 | 1.38 |
| K3–F13 | 3.037 | 1 | 0.047 | 1.55 | 1.49 |
| K3–F3 | 3.056 | 1 | 0.044 | 1.56 | 1.50 |
| K1–F1 | 3.122 | 1 | 0.041 | 1.59 | 1.53 |
| K2–F27 | 3.122 | 1 | 0.038 | 1.59 | 1.53 |
| Li2–Li4 | 2.433 | 1 | 0.079 | 0.97 | 1.46 |
| Na4–Li3 | 2.782 | 1 | 0.053 | 1.34 | 1.45 |
| Na4–Na6 | 3.214 | 1 | 0.031 | 1.74 | 1.48 |
| K1–Na5 | 3.525 | 1 | 0.013 | 1.94 | 1.59 |
| K1–Na3 | 3.966 | 1 | 0.004 | 2.30 | 1.67 |

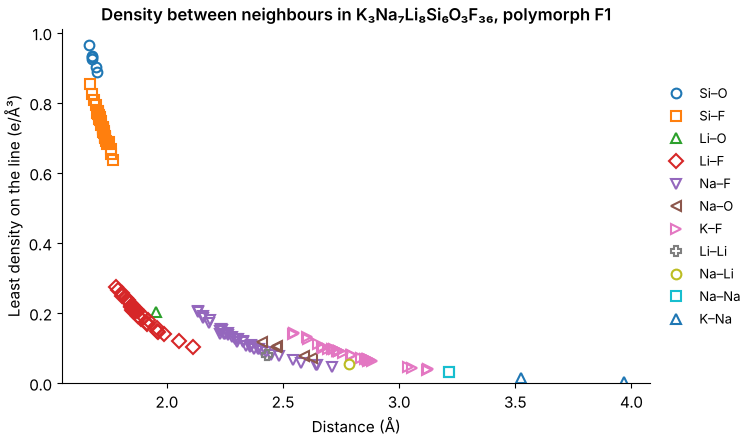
The least electron density on the straight line between each pair of neighbours, against their distance.

This is the density in e/Å³ along the densest contact of each pair of elements, against the share of the way from the first atom to the second.

| Share | Si–O, 1.66 Å | Si–F, 1.67 Å | Li–O, 1.95 Å | Li–F, 1.78 Å | Na–F, 2.14 Å | Na–O, 2.41 Å | K–F, 2.55 Å | Li–Li, 2.43 Å | Na–Li, 2.78 Å | Na–Na, 3.21 Å | K–Na, 3.53 Å |
| --- | --- | --- | --- | --- | --- | --- | --- | --- | --- | --- | --- |
| 0.15 | 33.2 | 32.8 | 4.08 | 5.27 | 13.8 | 10.3 | 5.36 | 2 | 6.72 | 4.05 | 3.56 |
| 0.20 | 13.3 | 13.1 | 1.57 | 2.18 | 6.24 | 4.05 | 3.72 | 0.644 | 2.25 | 1.14 | 1.86 |
| 0.25 | 5.12 | 4.99 | 0.657 | 0.96 | 2.69 | 1.57 | 2.45 | 0.236 | 0.763 | 0.339 | 0.799 |
| 0.30 | 2.15 | 2.05 | 0.319 | 0.476 | 1.17 | 0.621 | 1.4 | 0.114 | 0.276 | 0.114 | 0.318 |
| 0.35 | 1.2 | 1.1 | 0.212 | 0.303 | 0.536 | 0.268 | 0.741 | 0.0838 | 0.117 | 0.0519 | 0.125 |
| 0.40 | 0.97 | 0.86 | 0.212 | 0.278 | 0.284 | 0.144 | 0.387 | 0.0792 | 0.0669 | 0.036 | 0.0518 |
| 0.45 | 1.01 | 0.895 | 0.273 | 0.344 | 0.207 | 0.118 | 0.214 | 0.0809 | 0.0546 | 0.032 | 0.0248 |
| 0.50 | 1.18 | 1.07 | 0.389 | 0.488 | 0.229 | 0.146 | 0.148 | 0.0829 | 0.0537 | 0.031 | 0.0157 |
| 0.55 | 1.47 | 1.38 | 0.577 | 0.741 | 0.331 | 0.223 | 0.155 | 0.0838 | 0.0556 | 0.0307 | 0.0134 |
| 0.60 | 1.89 | 1.87 | 0.883 | 1.17 | 0.538 | 0.364 | 0.231 | 0.0846 | 0.0577 | 0.0339 | 0.0154 |
| 0.65 | 2.48 | 2.63 | 1.38 | 1.86 | 0.931 | 0.62 | 0.413 | 0.0905 | 0.0608 | 0.0495 | 0.0245 |
| 0.70 | 3.31 | 3.8 | 2.15 | 2.99 | 1.66 | 1.1 | 0.809 | 0.12 | 0.0726 | 0.113 | 0.0588 |
| 0.75 | 4.41 | 5.55 | 3.34 | 4.8 | 2.96 | 1.94 | 1.65 | 0.24 | 0.126 | 0.339 | 0.192 |
| 0.80 | 5.73 | 7.97 | 5 | 7.49 | 5.25 | 3.39 | 3.38 | 0.644 | 0.349 | 1.15 | 0.709 |
| 0.85 | 7.79 | 11.1 | 7.11 | 11 | 8.82 | 5.57 | 6.71 | 1.99 | 1.21 | 4.05 | 2.81 |

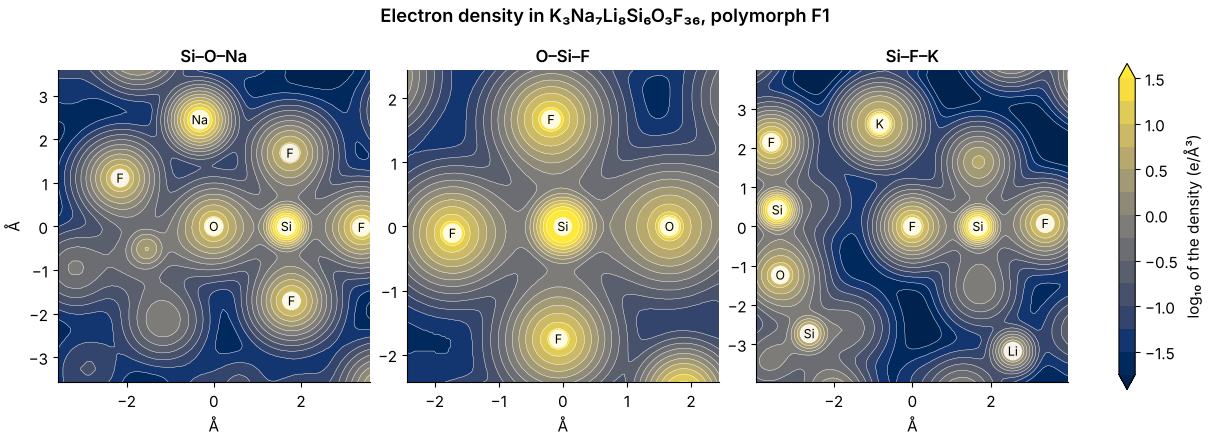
The density of all electrons in planes through Si–O–Na, O–Si–F and Si–F–K, with contours a quarter of a decade apart. Atoms within 0.35 Å of a plane are labelled.

The electron localisation function, ELF, is near 1 where electrons pair, 0.5 in a uniform gas, and near 0 between closed shells. It was found from the smooth valence orbitals on a grid of 48×64×64 points, so it is only qualitative near a nucleus, and means nothing inside the cores. These are its values along the same lines.

| Share | Si–O | Si–F | Li–O | Li–F | Na–F | Na–O | K–F | Li–Li | Na–Li | Na–Na | K–Na |
| --- | --- | --- | --- | --- | --- | --- | --- | --- | --- | --- | --- |
| 0.25 | 0.31 | 0.23 | 0.50 | 0.72 | 0.29 | 0.34 | 0.87 | 0.14 | 0.33 | 0.23 | 0.84 |
| 0.30 | 0.51 | 0.40 | 0.10 | 0.18 | 0.32 | 0.28 | 0.86 | 0.01 | 0.15 | 0.04 | 0.71 |
| 0.35 | 0.68 | 0.57 | 0.03 | 0.02 | 0.19 | 0.10 | 0.79 | 0.02 | 0.03 | 0.01 | 0.42 |
| 0.40 | 0.78 | 0.70 | 0.08 | 0.04 | 0.05 | 0.03 | 0.52 | 0.02 | 0.01 | 0.01 | 0.10 |
| 0.45 | 0.82 | 0.77 | 0.31 | 0.20 | 0.01 | 0.02 | 0.16 | 0.03 | 0.02 | 0.01 | 0.01 |
| 0.50 | 0.85 | 0.80 | 0.62 | 0.50 | 0.10 | 0.15 | 0.03 | 0.03 | 0.04 | 0.01 | 0.01 |
| 0.55 | 0.86 | 0.82 | 0.79 | 0.72 | 0.36 | 0.47 | 0.04 | 0.03 | 0.05 | 0.01 | 0.00 |
| 0.60 | 0.86 | 0.84 | 0.85 | 0.80 | 0.63 | 0.72 | 0.23 | 0.02 | 0.04 | 0.01 | 0.00 |
| 0.65 | 0.85 | 0.83 | 0.87 | 0.84 | 0.78 | 0.82 | 0.58 | 0.01 | 0.02 | 0.01 | 0.01 |
| 0.70 | 0.82 | 0.81 | 0.87 | 0.84 | 0.83 | 0.86 | 0.78 | 0.01 | 0.01 | 0.05 | 0.03 |
| 0.75 | 0.76 | 0.77 | 0.85 | 0.82 | 0.84 | 0.87 | 0.84 | 0.10 | 0.02 | 0.24 | 0.18 |

| Pair | Mean ELF where the density is least |
| --- | --- |
| Si–O | 0.79 |
| Si–F | 0.69 |
| Li–O | 0.03 |
| Li–F | 0.02 |
| Na–F | 0.01 |
| Na–O | 0.02 |
| K–F | 0.02 |
| Li–Li | 0.02 |
| Na–Li | 0.03 |
| Na–Na | 0.01 |
| K–Na | 0.00 |

Only the outer shell of Si counts in this ELF, which raises it beside that element even where a bond is ionic. A high value there doesn't show covalent bonding.

Its maxima above 0.6 that lie over 0.45 Å from every nucleus mark bonding pairs, lone pairs, or the closed outer shell of an anion or a cation. One this close to a heavy atom can lie inside its core. In a void with almost no density the function is unreliable. Those over 0.5 Å beyond the nearest atom's covalent radius aren't listed. This is the highest beside each site.

| Nearest site | ELF | Fractional position | Distance (Å) | Next nearest | Its distance (Å) |
| --- | --- | --- | --- | --- | --- |
| K2 | 0.98 | 0.396 0.172 0.109 | 1.76 | F3 | 2.41 |
| K3 | 0.88 | 0.604 0.656 0.422 | 0.67 | F17 | 2.27 |
| K1 | 0.88 | 0.542 0.484 0.703 | 0.68 | F11 | 2.32 |
| Li8 | 0.88 | 0.625 0.312 0.125 | 1.73 | F23 | 2.02 |
| O2 | 0.88 | 0.104 0.547 0.938 | 0.63 | Li3 | 1.34 |
| O1 | 0.87 | 0.042 0.125 0.625 | 0.59 | Si4 | 1.90 |
| O3 | 0.87 | 0.979 0.609 0.531 | 0.61 | Si1 | 1.83 |
| F4 | 0.86 | 0.938 0.766 0.984 | 0.54 | Si6 | 2.00 |
| F15 | 0.86 | 0.438 0.484 0.922 | 0.56 | Si3 | 2.04 |
| F11 | 0.86 | 0.625 0.531 0.547 | 0.58 | Si1 | 2.02 |
| F16 | 0.86 | 0.271 0.438 0.438 | 0.56 | Si2 | 1.99 |
| F34 | 0.86 | 0.125 0.469 0.672 | 0.58 | Na7 | 1.87 |
| F6 | 0.86 | 0.458 0.641 0.688 | 0.56 | Si2 | 1.97 |
| F10 | 0.86 | 0.812 0.188 0.703 | 0.55 | Na7 | 1.82 |
| F28 | 0.86 | 0.625 0.625 0.031 | 0.57 | Si6 | 1.99 |
| F25 | 0.86 | 0.125 0.391 0.172 | 0.56 | Li8 | 2.02 |
| F35 | 0.86 | 0.000 0.312 0.328 | 0.58 | Si1 | 1.98 |
| F9 | 0.86 | 0.375 0.625 0.188 | 0.55 | Si3 | 1.97 |
| F18 | 0.86 | 0.729 0.484 0.094 | 0.55 | Si6 | 1.94 |
| F33 | 0.86 | 0.125 0.266 0.531 | 0.56 | Si5 | 1.94 |
| F27 | 0.86 | 0.042 0.047 0.297 | 0.52 | Si5 | 2.00 |
| F5 | 0.86 | 0.354 0.109 0.328 | 0.54 | Si5 | 2.04 |
| F26 | 0.86 | 0.896 0.938 0.750 | 0.58 | Na1 | 1.89 |
| F32 | 0.86 | 0.208 0.250 0.875 | 0.57 | Si3 | 1.98 |
| F3 | 0.86 | 0.438 0.438 0.125 | 0.57 | Si3 | 1.96 |
| F1 | 0.86 | 0.583 0.344 0.328 | 0.58 | Si1 | 2.04 |
| F14 | 0.86 | 0.417 0.109 0.578 | 0.54 | Si5 | 1.97 |
| F17 | 0.86 | 0.833 0.562 0.344 | 0.55 | Na6 | 1.87 |
| F13 | 0.86 | 0.688 0.000 0.453 | 0.57 | Na5 | 1.81 |
| F7 | 0.86 | 0.292 0.891 0.406 | 0.57 | Si5 | 2.00 |
| F31 | 0.86 | 0.979 0.672 0.203 | 0.54 | Na6 | 1.76 |
| F8 | 0.86 | 0.833 0.453 0.797 | 0.54 | Na7 | 1.90 |
| F29 | 0.86 | 0.875 0.375 0.594 | 0.60 | Na7 | 1.82 |
| F2 | 0.85 | 0.604 0.844 0.578 | 0.56 | Si4 | 2.07 |
| F12 | 0.85 | 0.250 0.703 0.469 | 0.57 | Na6 | 1.74 |
| F36 | 0.85 | 0.854 0.766 0.500 | 0.54 | Si4 | 2.00 |
| F30 | 0.85 | 0.083 0.781 0.734 | 0.55 | Na1 | 1.67 |
| F24 | 0.84 | 0.417 0.812 0.000 | 0.55 | Li5 | 1.30 |
| F21 | 0.84 | 0.438 0.078 0.875 | 0.55 | Na3 | 1.69 |
| F23 | 0.84 | 0.729 0.156 0.969 | 0.58 | Na3 | 1.79 |
| F20 | 0.84 | 0.688 0.016 0.219 | 0.56 | Na5 | 1.65 |
| F19 | 0.84 | 0.750 0.906 0.938 | 0.56 | Li2 | 1.31 |
| F22 | 0.84 | 0.125 0.000 0.000 | 0.57 | Li6 | 1.28 |
| Li6 | 0.69 | 0.417 0.031 0.062 | 1.74 | F24 | 2.03 |

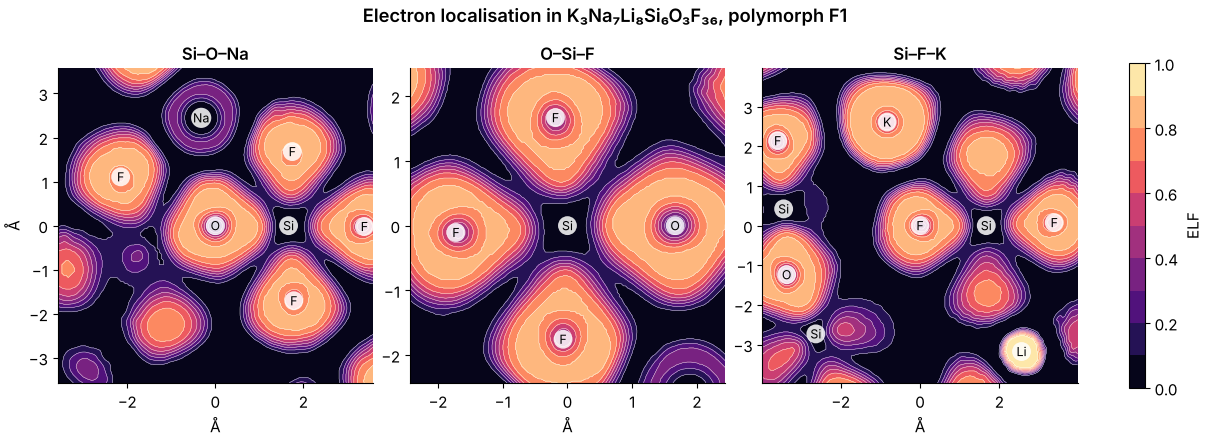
The electron localisation function of the valence electrons in planes through Si–O–Na, O–Si–F and Si–F–K. Atoms within 0.35 Å of a plane are labelled, and values inside their cores mean nothing. Any specks or ragged edges where the density is low are numerical noise.

VASP averages an electron's electrostatic energy in the smooth density over a small sphere round each nucleus. Between atoms of one element, a lower energy tends to bind the core electrons more tightly. It isn't a core level, which also feels exchange and correlation, and the true shape of the atom's own shells inside its sphere. So calculated core levels can split by more or less. These are VASP's values in eV, with the atoms in order of atomic number.

```
 average (electrostatic) potential at core
       1 -42.1640       2 -41.0782       3 -41.8392       4 -41.4272       5 -41.1545
       6 -41.3954       7 -41.2014       8 -41.6212       9-121.1779      10-121.3068
      11-121.0977      12-120.0172      13-120.4978      14-120.2710      15-120.4044
      16-120.4360      17-120.2694      18-120.5577      19-120.4501      20-120.5613
      21-120.4685      22-120.3761      23-120.6927      24-120.8935      25-120.3466
      26-120.3722      27-120.3522      28-120.6994      29-120.6046      30-118.8022
      31-119.0236      32-118.9063      33-118.9003      34-118.9728      35-119.3542
      36-120.8356      37-120.8361      38-120.6720      39-120.4303      40-120.5678
      41-120.7929      42-120.9450      43-120.5845      44-120.3052      45-120.8791
      46-120.2987      47-120.4394      48 -50.2956      49 -50.5246      50 -50.6938
      51 -50.6682      52 -50.4405      53 -50.4366      54 -50.4006      55 -90.8747
      56 -90.9810      57 -91.0098      58 -91.0624      59 -90.9105      60 -91.0242
      61 -83.0650      62 -82.9006      63 -83.2628
```

| Site | Energy at the core (eV) | Below the element's mean (eV) | Madelung potential of the Bader charges (V) | Of the nominal charges (V) |
| --- | --- | --- | --- | --- |
| K1 | -83.065 | -0.01 | -9.07 | -10.11 |
| K2 | -82.901 | -0.18 | -9.40 | -10.54 |
| K3 | -83.263 | +0.19 | -8.89 | -9.79 |
| Na1 | -50.296 | -0.20 | -10.33 | -11.69 |
| Na2 | -50.525 | +0.03 | -9.58 | -10.83 |
| Na3 | -50.694 | +0.20 | -10.55 | -11.81 |
| Na4 | -50.668 | +0.17 | -9.31 | -10.44 |
| Na5 | -50.441 | -0.05 | -10.24 | -11.49 |
| Na6 | -50.437 | -0.06 | -10.04 | -11.28 |
| Na7 | -50.401 | -0.09 | -10.18 | -11.54 |
| Li1 | -42.164 | +0.68 | -11.43 | -12.64 |
| Li2 | -41.078 | -0.41 | -13.17 | -14.92 |
| Li3 | -41.839 | +0.35 | -11.25 | -12.67 |
| Li4 | -41.427 | -0.06 | -12.36 | -13.93 |
| Li5 | -41.154 | -0.33 | -13.09 | -14.78 |
| Li6 | -41.395 | -0.09 | -12.77 | -14.45 |
| Li7 | -41.201 | -0.28 | -12.95 | -14.66 |
| Li8 | -41.621 | +0.14 | -12.11 | -13.49 |
| Si1 | -90.875 | -0.10 | -35.99 | -42.90 |
| Si2 | -90.981 | 0.00 | -35.98 | -42.89 |
| Si3 | -91.010 | +0.03 | -35.67 | -42.37 |
| Si4 | -91.062 | +0.09 | -35.71 | -42.47 |
| Si5 | -90.910 | -0.07 | -35.50 | -42.33 |
| Si6 | -91.024 | +0.05 | -35.64 | -42.31 |
| O1 | -121.178 | -0.02 | +26.08 | +31.89 |
| O2 | -121.307 | +0.11 | +26.42 | +32.14 |
| O3 | -121.098 | -0.10 | +25.74 | +31.50 |
| F1 | -120.017 | -0.26 | +11.66 | +13.77 |
| F2 | -120.498 | +0.23 | +12.44 | +14.66 |
| F3 | -120.271 | 0.00 | +11.96 | +14.23 |
| F4 | -120.404 | +0.13 | +12.65 | +14.71 |
| F5 | -120.436 | +0.16 | +12.37 | +14.60 |
| F6 | -120.269 | 0.00 | +12.19 | +14.29 |
| F7 | -120.558 | +0.29 | +12.97 | +15.28 |
| F8 | -120.450 | +0.18 | +12.32 | +14.54 |
| F9 | -120.561 | +0.29 | +12.69 | +14.98 |
| F10 | -120.469 | +0.20 | +12.22 | +14.31 |
| F11 | -120.376 | +0.10 | +12.28 | +14.43 |
| F12 | -120.693 | +0.42 | +12.79 | +14.97 |
| F13 | -120.894 | +0.62 | +13.26 | +15.49 |
| F14 | -120.347 | +0.07 | +12.25 | +14.42 |
| F15 | -120.372 | +0.10 | +12.23 | +14.41 |
| F16 | -120.352 | +0.08 | +12.21 | +14.41 |
| F17 | -120.699 | +0.43 | +12.91 | +15.02 |
| F18 | -120.605 | +0.33 | +12.87 | +15.15 |
| F19 | -118.802 | -1.47 | +9.31 | +10.11 |
| F20 | -119.024 | -1.25 | +9.52 | +10.35 |
| F21 | -118.906 | -1.37 | +9.15 | +9.97 |
| F22 | -118.900 | -1.37 | +9.05 | +9.79 |
| F23 | -118.973 | -1.30 | +9.58 | +10.38 |
| F24 | -119.354 | -0.92 | +10.12 | +11.05 |
| F25 | -120.836 | +0.56 | +13.62 | +15.91 |
| F26 | -120.836 | +0.56 | +13.20 | +15.25 |
| F27 | -120.672 | +0.40 | +13.32 | +15.55 |
| F28 | -120.430 | +0.16 | +12.57 | +14.83 |
| F29 | -120.568 | +0.30 | +12.77 | +14.97 |
| F30 | -120.793 | +0.52 | +13.21 | +15.20 |
| F31 | -120.945 | +0.67 | +13.69 | +16.03 |
| F32 | -120.585 | +0.31 | +12.98 | +15.09 |
| F33 | -120.305 | +0.03 | +12.42 | +14.71 |
| F34 | -120.879 | +0.61 | +13.41 | +15.54 |
| F35 | -120.299 | +0.03 | +12.43 | +14.52 |
| F36 | -120.439 | +0.17 | +12.95 | +15.22 |

The Madelung potentials are Ewald sums over point charges at the other nuclei. A higher one binds electrons more tightly, but it leaves out the atom's own charge and the shapes of its neighbours, so it need not follow small shifts. Their energy, E = ½ Σ qV, is -11.12 eV per atom with the Bader charges and -15.41 with the nominal ones.

## Elastic constants of K3Na7Li8Si6O3F36, polymorph F1

The elastic tensor says how hard the crystal is to deform in each way, and so whether it is mechanically stable, how stiff a polycrystal or a film of it would be, and how fast sound travels in it. It is found here by straining the cell a little, relaxing the atoms and reading the stress.

This polymorph has several orderings, and the values are for one of them: F1-1, 63 atoms in P1, standing for 87% of the weight at 300 K.

### The set-up

The calculations are in VASP, with the projector augmented-wave method, plane waves up to 600 eV and r²SCAN+rVV10. The cell has 63 atoms, and its k-mesh is 3×2×2, centred on Γ. There is no spin polarisation or spin–orbit coupling. Every distorted cell keeps that mesh and the same Fourier grids, of which the finer is 192×270×270, so that the errors of the grids cancel between cells. VASP calculates one fixed geometry at a time, which is called a point, and a quasi-Newton optimiser outside it moves the atoms between points, with a first guess at the curvatures that it corrects as it goes. The first point of a run starts from rough orbitals in PBE.

These settings move the minimum a little, so the cell was relaxed again, from where an earlier relaxation had ended, and then the atoms alone. The points' volumes were 737.75, 723.09, 737.95, 737.28, 737.33, 736.98, 736.82, 736.82, 736.82, 736.82, 736.82, 736.82, 736.82, 736.82, 736.82, 736.82, 736.82, 736.82, 736.82, 736.82 and 736.82 Å³. The second is a deliberate change, which tests the stress against the energy. A soft crystal's stress depends strongly on where its atoms sit, so the limit on forces is 3 meV/Å, or 6 after eight points. VASP's input for the last of these points was:

```
ENCUT = 600
PREC = Normal
LASPH = True
GGA_COMPAT = False
LMAXMIX = 6
LREAL = False
ISIF = 2
ALGO = Normal
EDIFF = 3.15e-06
NELM = 100
NELMIN = 14
NBANDS = 254
ISMEAR = 0
SIGMA = 0.03
NGXF = 192
NGYF = 270
NGZF = 270
NGX = 48
NGY = 72
NGZ = 72
AMIX = 0.4
AMIX_MAG = 0.6
BMIX_MAG = 0.3
AMIN = 0.1
METAGGA = R2SCAN
LUSE_VDW = True
IVDW_NL = 2
BPARAM = 11.95
CPARAM = 0.0093
```

At the first point the electrons settled in these cycles, whose columns are the step, the energy in eV, its change, the change of the band energy, the number of evaluations, and the residuals of the orbitals and of the density:

```
DAV:   1    -0.455068507693E+03   -0.45507E+03   -0.10306E+01  5528   0.161E+01    0.540E+00
DAV:   2    -0.455005002100E+03    0.63506E-01   -0.94428E-01  6016   0.645E+00    0.444E+00
DAV:   3    -0.454981701203E+03    0.23301E-01   -0.17696E-01  6632   0.206E+00    0.186E+00
DAV:   4    -0.454978451552E+03    0.32497E-02   -0.17885E-02  6784   0.792E-01    0.370E-01
DAV:   5    -0.454977720123E+03    0.73143E-03   -0.43963E-03  6504   0.333E-01    0.144E-01
DAV:   6    -0.454977156367E+03    0.56376E-03   -0.74482E-04  6488   0.140E-01    0.923E-02
DAV:   7    -0.454976815970E+03    0.34040E-03   -0.34415E-04  6504   0.114E-01    0.271E-02
DAV:   8    -0.454976670971E+03    0.14500E-03   -0.18599E-04  7040   0.105E-01    0.298E-02
DAV:   9    -0.454976669615E+03    0.13556E-05   -0.20264E-04  6288   0.644E-02    0.169E-02
DAV:  10    -0.454976668908E+03    0.70769E-06   -0.16317E-05  4568   0.243E-02
```

For each point the next listing has VASP's last cycle, its energy in eV and its stress, and then the largest force. The stress is in kbar, in the order xx, yy, zz, xy, yz, zx, and is positive in compression. Below, stresses are multiplied by −0.1, to be in GPa and positive in tension, and are put in the order xx, yy, zz, yz, xz, xy.

```
point 1
DAV:  10    -0.454976668908E+03    0.70769E-06   -0.16317E-05  4568   0.243E-02
   1 F= -.45497667E+03 E0= -.45497667E+03  d E =-.166451E-40
  in kB      -2.96643    -3.00741    -2.88092     0.03004     0.07597     0.02058
  largest force 27.4 meV/Å
point 2
DAV:  17    -0.454938288338E+03    0.15018E-05   -0.19757E-06  2480   0.802E-03
   1 F= -.45493829E+03 E0= -.45493829E+03  d E =-.621610E-49
  in kB       5.35373     5.52190     5.66552     0.07559    -0.04305     0.01471
  largest force 39.0 meV/Å
point 3
DAV:  12    -0.454981763669E+03    0.49942E-06   -0.83992E-06  3808   0.108E-02
   1 F= -.45498176E+03 E0= -.45498176E+03  d E =-.246935E-27
  in kB      -3.64986    -3.50007    -3.50630     0.01946    -0.16759     0.07410
  largest force 30.3 meV/Å
point 4
DAV:  11    -0.454985528672E+03    0.30799E-05   -0.63902E-06  3672   0.248E-02
   1 F= -.45498553E+03 E0= -.45498553E+03  d E =-.124997E-25
  in kB      -4.16369    -3.43395    -3.77533     0.00973    -0.51143     0.06295
  largest force 81.3 meV/Å
point 5
DAV:  10    -0.454989022816E+03   -0.10957E-05   -0.76320E-06  3408   0.175E-02
   1 F= -.45498902E+03 E0= -.45498902E+03  d E =-.237470E-24
  in kB      -3.66576    -3.35576    -3.46732    -0.02953    -0.23002     0.06178
  largest force 28.6 meV/Å
point 6
DAV:   9    -0.454989217899E+03   -0.62743E-06   -0.65832E-06  3192   0.221E-02
   1 F= -.45498922E+03 E0= -.45498922E+03  d E =-.171897E-20
  in kB      -3.02365    -3.19147    -3.08230    -0.02713     0.04371     0.06412
  largest force 35.2 meV/Å
point 7
DAV:   7    -0.454989850921E+03    0.17874E-06   -0.27212E-05  5520   0.484E-02
   1 F= -.45498985E+03 E0= -.45498985E+03  d E =-.825826E-21
  in kB      -3.14650    -3.07419    -3.12910    -0.00383    -0.00119     0.02356
  largest force 9.5 meV/Å
point 8
DAV:   5    -0.454989856116E+03   -0.17529E-06   -0.65918E-07  2432   0.547E-03
   1 F= -.45498986E+03 E0= -.45498986E+03  d E =-.786588E-21
  in kB      -3.16843    -3.09919    -3.14832    -0.00262     0.00216     0.02140
  largest force 9.8 meV/Å
point 9
DAV:   7    -0.454989638632E+03    0.13407E-05   -0.16566E-05  5000   0.355E-02
   1 F= -.45498964E+03 E0= -.45498964E+03  d E =-.972889E-21
  in kB      -3.03359    -3.39126    -3.24345    -0.01434     0.15536     0.09802
  largest force 23.4 meV/Å
point 10
DAV:   7    -0.454990002800E+03   -0.25120E-06   -0.59557E-06  3328   0.228E-02
   1 F= -.45499000E+03 E0= -.45499000E+03  d E =-.975828E-21
  in kB      -3.14353    -3.25712    -3.22772     0.00029     0.04541     0.04720
  largest force 8.4 meV/Å
point 11
DAV:   6    -0.454989867141E+03    0.11349E-05   -0.20990E-05  5376   0.362E-02
   1 F= -.45498987E+03 E0= -.45498987E+03  d E =-.538614E-21
  in kB      -3.20021    -3.41170    -3.32936     0.05182     0.02756     0.06913
  largest force 12.6 meV/Å
point 12
DAV:  14    -0.454989433297E+03    0.22104E-07   -0.14007E-07  2384   0.285E-03
   1 F= -.45498943E+03 E0= -.45498943E+03  d E =-.172643E-21
  in kB      -3.21264    -3.43233    -3.28326     0.06975    -0.01150     0.10634
  largest force 21.9 meV/Å
point 13
DAV:  14    -0.454989962196E+03   -0.13204E-06   -0.14227E-07  2320   0.290E-03
   1 F= -.45498996E+03 E0= -.45498996E+03  d E =-.801784E-21
  in kB      -3.15501    -3.22968    -3.16235     0.01179     0.02177     0.07656
  largest force 5.9 meV/Å
point 14
DAV:  14    -0.454990031442E+03   -0.18554E-07   -0.26538E-08  2240   0.848E-04
   1 F= -.45499003E+03 E0= -.45499003E+03  d E =-.476471E-21
  in kB      -3.14003    -3.18122    -3.09052    -0.03757    -0.00910     0.10230
  largest force 9.3 meV/Å
point 15
DAV:  14    -0.454990116192E+03    0.98953E-08   -0.20677E-08  2240   0.807E-04
   1 F= -.45499012E+03 E0= -.45499012E+03  d E =-.413747E-21
  in kB      -3.08850    -3.34605    -3.12432    -0.08850     0.00526     0.11316
  largest force 8.9 meV/Å
point 16
DAV:  14    -0.454990149313E+03   -0.24665E-07   -0.41745E-08  2240   0.110E-03
   1 F= -.45499015E+03 E0= -.45499015E+03  d E =-.876949E-21
  in kB      -3.19057    -3.36790    -3.20180    -0.08119    -0.01322     0.13895
  largest force 11.5 meV/Å
point 17
DAV:  14    -0.454990147939E+03   -0.90222E-09   -0.34951E-08  2240   0.114E-03
   1 F= -.45499015E+03 E0= -.45499015E+03  d E =-.418584E-21
  in kB      -3.10129    -3.29867    -3.14841    -0.06311     0.04542     0.15346
  largest force 8.7 meV/Å
point 18
DAV:  14    -0.454990206494E+03   -0.19383E-07   -0.20162E-08  2240   0.686E-04
   1 F= -.45499021E+03 E0= -.45499021E+03  d E =-.756198E-21
  in kB      -3.11217    -3.28631    -3.11815    -0.08755     0.03014     0.15082
  largest force 6.2 meV/Å
point 19
DAV:  14    -0.454990235113E+03   -0.25844E-07   -0.20795E-08  2240   0.725E-04
   1 F= -.45499024E+03 E0= -.45499024E+03  d E =-.581460E-21
  in kB      -3.12032    -3.32767    -3.15161    -0.09789     0.02156     0.14793
  largest force 11.4 meV/Å
point 20
DAV:  14    -0.454990248251E+03    0.50932E-09   -0.23871E-08  2240   0.739E-04
   1 F= -.45499025E+03 E0= -.45499025E+03  d E =-.644785E-21
  in kB      -3.11971    -3.32856    -3.16623    -0.08165     0.01013     0.12611
  largest force 3.0 meV/Å
point 21
DAV:  14    -0.454990248195E+03   -0.17193E-07   -0.47373E-10  2168   0.139E-04
   1 F= -.45499025E+03 E0= -.45499025E+03  d E =-.646075E-21
  in kB      -3.11976    -3.32858    -3.16634    -0.08166     0.01014     0.12613
  largest force 3.1 meV/Å
```

The last point's cell, and its atoms' positions in Å and forces in eV/Å, follow. The atoms are in the order 8 Li, 3 O, 36 F, 7 Na, 6 Si and 3 K.

```
  volume of cell :      736.82
      direct lattice vectors                 reciprocal lattice vectors
     7.582712725 -0.000912577  0.023380239     0.131847913  0.019900004  0.010834605
    -1.557926548 10.337090994 -0.027576990    -0.000145775  0.096853257  0.051058418
    -0.024539232 -4.961426765  9.411313236    -0.000327973  0.000234362  0.106377792

 POSITION                                       TOTAL-FORCE (eV/Angst)
 -----------------------------------------------------------------------------------
      4.91464      7.78353      2.29358        -0.000458      0.001423      0.001779
      6.24752     -0.05733      0.48541         0.001626      0.000272     -0.002573
      0.48749      2.15014      8.40576        -0.001378      0.001161      0.001136
     -0.22916     -3.18145      8.73195        -0.000014      0.000401     -0.001019
      3.19434      8.25684      0.12044        -0.000075     -0.000534      0.000658
      0.36551      4.95603      8.73879         0.001175      0.000086      0.000077
      2.73046      5.23288      7.39524        -0.000121      0.000205      0.000471
      5.92970      2.92064      1.41233        -0.001310      0.000199     -0.000826
      0.09482     -2.08683      5.36285        -0.000045     -0.000321     -0.000039
     -0.31232      0.50387      9.11748        -0.000008      0.001102     -0.000631
     -0.80148      3.18158      4.87565         0.000020     -0.000004      0.000484
      4.22446      1.51146      3.34783         0.000001     -0.000210      0.000064
      3.52274      6.10664      5.89433         0.000190      0.000416     -0.000191
      2.37603      3.61878      0.77667        -0.000903     -0.000109      0.000607
      6.24305      2.64855      9.21058        -0.000405     -0.002054     -0.000505
      2.59062     -1.00199      3.26721         0.000050     -0.000260      0.000023
      2.08645      3.62343      6.59439         0.000146     -0.000029      0.000025
      0.25508      7.20701      3.88283         0.000061      0.000023     -0.000137
      5.18682      0.87614      7.89234         0.000717     -0.000359      0.001651
      1.34958      5.63762      1.56821         0.000675     -0.000815     -0.000324
      5.52746     -1.98111      6.50529         0.000171     -0.000604     -0.000040
      4.38905      2.97667      5.16765        -0.000181     -0.000113      0.000113
      0.91880      4.92508      4.99757        -0.000086      0.000007     -0.000293
      4.02096      7.63243      4.09930        -0.000091     -0.000128      0.000501
      2.49967     -1.56489      5.60059        -0.000020     -0.000220     -0.000136
      2.02072      0.45027      8.62086        -0.000192     -0.000821      0.000210
      1.60514      2.69296      4.48998         0.000651      0.000185     -0.000349
      5.29435      3.60642      3.01928        -0.000142     -0.000245      0.000425
      5.13556      4.44868      0.44855         0.000380      0.001342     -0.000068
      3.99881      4.42555      8.37222         0.000068     -0.000186     -0.000357
      3.85845      9.09880      1.63944        -0.000082      0.000022     -0.000101
      2.97513     -4.02563      8.06395        -0.000010      0.000065     -0.000083
      0.51230      0.33584      0.19602        -0.000014      0.000215      0.000259
      5.71122      1.73430      0.10041        -0.000230      0.000051      0.000285
      1.34287      3.47026      9.34757         0.000061     -0.000026     -0.000165
      0.08530      3.62240      1.37726         0.000464      0.000140     -0.000480
      5.58193      6.54856      6.99913         0.000145      0.000081     -0.000682
      0.32201     -1.50066      2.93786         0.000215     -0.000004      0.000437
      4.19394      6.66044      0.51082         0.000319     -0.000744      0.001321
      5.67111      0.89413      5.10879         0.000253      0.000009      0.000191
     -0.14720      4.19673      7.02063         0.000385     -0.000068      0.000353
      6.08880      6.26780      1.78099        -0.000773      0.000025     -0.000749
      0.73162     -1.60793      8.46064        -0.000449      0.000937      0.000634
      0.99557      0.06604      4.68033         0.000097     -0.000230      0.000008
      0.49278      1.90277      6.57069         0.000322     -0.000471      0.000168
      6.56040      1.60143      2.95086        -0.000131      0.000112      0.000000
      5.53882      5.89576      4.72702         0.000073     -0.000204      0.000441
      5.29867      4.26038      6.66350        -0.000216      0.000193      0.000157
      0.24508      6.69258      6.23576         0.000038      0.000084     -0.000300
      3.97338     -2.09843      8.57462        -0.000236     -0.000285     -0.000176
      0.36725      7.70240      1.68563        -0.000683     -0.000864     -0.000232
      4.76342     -0.64615      3.63725         0.000480     -0.000339     -0.000046
     -0.51850      5.03070      3.30098        -0.000439      0.000695     -0.001309
      7.00837     -0.15127      6.66183        -0.000101      0.000091      0.000126
      5.56791      2.29856      4.13934         0.000208      0.000177     -0.000132
      0.64205      3.37347      5.68430        -0.000396     -0.000071     -0.000075
      1.03398      4.55062      0.25939         0.000275      0.000162     -0.000220
      4.82852      7.20320      5.56951         0.000237      0.000065      0.000180
      1.31960     -1.53727      4.35108         0.000168     -0.000133      0.000072
      5.72303      5.99955      0.07767        -0.000696      0.000245     -0.000822
      3.06570      1.02884      6.24972         0.000153      0.000179      0.000077
      1.58883      1.34027      2.32955        -0.000199      0.000012      0.000046
      3.11658      4.87465      3.46480         0.000259      0.000067      0.000083
 -----------------------------------------------------------------------------------
    total drift:                               -0.007836     -0.020683     -0.033161
```

This is the unstrained structure of polymorph F1. Reduced by its symmetry, with the conventional cell in Å and degrees and one atom of each site, it is:

```
P1; a 7.583, b 10.454, c 10.639, α 62.4, β 90.0, γ 81.4
K 0.508 0.418 0.336
K 0.739 0.249 0.752
K 0.455 0.649 0.631
Na 0.144 0.752 0.292
Na 0.767 0.967 0.335
Na 0.425 0.234 0.090
Na 0.780 0.832 0.819
Na 0.345 0.122 0.615
Na 0.932 0.656 0.647
Na 0.007 0.324 0.294
Li 0.172 0.870 0.756
Li 0.172 0.018 0.950
Li 0.802 0.637 0.105
Li 0.999 0.138 0.072
Li 0.413 0.805 0.986
Li 0.759 0.926 0.069
Li 0.456 0.884 0.213
Li 0.145 0.354 0.851
Si 0.175 0.433 0.561
Si 0.787 0.617 0.395
Si 0.770 0.454 0.972
Si 0.160 0.981 0.407
Si 0.809 0.073 0.538
Si 0.125 0.584 0.992
O 0.971 0.072 0.430
O 0.932 0.514 0.030
O 0.990 0.557 0.480
F 0.377 0.317 0.645
F 0.350 0.892 0.373
F 0.606 0.390 0.917
F 0.024 0.726 0.022
F 0.643 0.069 0.654
F 0.581 0.687 0.298
F 0.781 0.896 0.585
F 0.213 0.487 0.162
F 0.693 0.626 0.832
F 0.240 0.139 0.310
F 0.306 0.552 0.451
F 0.727 0.732 0.468
F 0.274 0.948 0.563
F 0.641 0.134 0.405
F 0.631 0.483 0.083
F 0.686 0.490 0.522
F 0.197 0.503 0.680
F 0.229 0.453 0.953
F 0.294 0.856 0.110
F 0.292 0.964 0.825
F 0.600 0.021 0.144
F 0.924 0.042 0.979
F 0.211 0.172 0.991
F 0.653 0.813 0.005
F 0.902 0.421 0.853
F 0.058 0.991 0.256
F 0.956 0.005 0.688
F 0.309 0.671 0.945
F 0.179 0.347 0.458
F 0.860 0.765 0.252
F 0.053 0.697 0.811
F 0.844 0.276 0.101
F 0.817 0.245 0.502
F 0.826 0.520 0.301
F 0.071 0.305 0.688
F 0.101 0.812 0.498
K has 8 or 9 F at 2.55–3.06 Å; Na has 5 to 8 O/F at 2.14–2.67 Å; Li has 4 or 5 O/F at 1.78–2.12 Å; Si has 6 O/F at 1.67–1.76 Å.
```

Tensors and directions refer to the frame that has x along a. In it the conventional cell's vectors, in Å, are:

```
a = -7.5827 0.0009 -0.0234
b = -1.5579 10.3371 -0.0276
c = 0.0245 4.9614 -9.4113
```

### The strained cells

Hooke's law in Voigt's notation is σ = C ε, where the indices 1 to 6 stand for xx, yy, zz, yz, xz and xy, and a shear is the engineering strain, twice the tensor's entry. The symmetry of this cell leaves 21 independent constants. Each strain gives six stresses, and 6 strains fix them all. Each is taken with both signs, and half the difference of the two stresses is used, which cancels the stress at rest and the term of second order. In each run the first point has the atoms carried along by the strain, and the later ones relax them at a fixed cell. The last geometry is calculated again, from its own orbitals, since the stress settles later than the energy. The forces' change between such repeats is their noise, and can take them a little over the limit.

Strain 1 is ε₁ = 1%.

```
point 1
DAV:  10    -0.454947640863E+03   -0.96297E-06   -0.28050E-05  5216   0.323E-02
   1 F= -.45494764E+03 E0= -.45494764E+03  d E =-.260213E-27
  in kB     -21.88702    -8.64836    -8.75069    -0.16817    -0.08407     0.18139
  largest force 246.2 meV/Å
point 2
DAV:  10    -0.454976791829E+03    0.28815E-05   -0.46884E-06  3592   0.154E-02
   1 F= -.45497679E+03 E0= -.45497679E+03  d E =-.260965E-17
  in kB      -8.22970    -5.83547    -5.47196    -0.35442     0.14482    -0.07247
  largest force 30.1 meV/Å
point 3
DAV:   9    -0.454977545342E+03    0.15771E-05   -0.62485E-06  3592   0.248E-02
   1 F= -.45497755E+03 E0= -.45497755E+03  d E =-.477519E-15
  in kB      -8.34863    -5.67363    -5.41545    -0.50387     0.05869    -0.21760
  largest force 22.4 meV/Å
point 4
DAV:   7    -0.454978078463E+03    0.10052E-05   -0.87614E-06  3984   0.252E-02
   1 F= -.45497808E+03 E0= -.45497808E+03  d E =-.202556E-14
  in kB      -8.77483    -5.91871    -5.57601    -0.37281     0.09392    -0.17404
  largest force 11.5 meV/Å
point 5
DAV:  14    -0.454972928831E+03   -0.46614E-06   -0.69562E-07  2448   0.421E-03
   1 F= -.45497293E+03 E0= -.45497293E+03  d E =-.227358E-14
  in kB      -9.68602    -6.49436    -6.13277    -0.21993     0.16896     0.06022
  largest force 65.5 meV/Å
point 6
DAV:  14    -0.454977955874E+03   -0.36860E-07   -0.35007E-07  2432   0.388E-03
   1 F= -.45497796E+03 E0= -.45497796E+03  d E =-.294646E-14
  in kB      -8.77927    -5.92304    -5.65379    -0.33223     0.12091    -0.13739
  largest force 15.1 meV/Å
point 7
DAV:  14    -0.454978172532E+03    0.15119E-07   -0.45420E-08  2240   0.120E-03
   1 F= -.45497817E+03 E0= -.45497817E+03  d E =-.510683E-14
  in kB      -8.77679    -5.92196    -5.70194    -0.35320     0.10636    -0.15746
  largest force 9.2 meV/Å
point 8
DAV:  14    -0.454978267516E+03    0.23298E-07   -0.43347E-08  2240   0.138E-03
   1 F= -.45497827E+03 E0= -.45497827E+03  d E =-.627853E-14
  in kB      -8.61448    -5.86235    -5.72037    -0.37320     0.07238    -0.20051
  largest force 11.8 meV/Å
point 9
DAV:  14    -0.454978246306E+03    0.24935E-07   -0.15041E-08  2240   0.640E-04
   1 F= -.45497825E+03 E0= -.45497825E+03  d E =-.772492E-14
  in kB      -8.59037    -5.81065    -5.68890    -0.36767     0.08070    -0.18361
  largest force 18.0 meV/Å
point 10
DAV:  14    -0.454978195030E+03   -0.16626E-07   -0.15358E-08  2240   0.681E-04
   1 F= -.45497820E+03 E0= -.45497820E+03  d E =-.114871E-13
  in kB      -8.61076    -5.81018    -5.66276    -0.33084     0.10080    -0.15581
  largest force 12.5 meV/Å
point 11
DAV:  14    -0.454978333600E+03   -0.18474E-07   -0.24675E-08  2240   0.101E-03
   1 F= -.45497833E+03 E0= -.45497833E+03  d E =-.455084E-14
  in kB      -8.63441    -5.79922    -5.67245    -0.33584     0.08572    -0.16777
  largest force 7.5 meV/Å
point 12
DAV:  14    -0.454978360967E+03   -0.11554E-07   -0.21617E-08  2240   0.728E-04
   1 F= -.45497836E+03 E0= -.45497836E+03  d E =-.758632E-14
  in kB      -8.61988    -5.78490    -5.69286    -0.32696     0.08209    -0.17226
  largest force 6.8 meV/Å
point 13
DAV:  14    -0.454978356900E+03    0.16946E-07   -0.18724E-08  2240   0.615E-04
   1 F= -.45497836E+03 E0= -.45497836E+03  d E =-.525097E-14
  in kB      -8.60697    -5.75900    -5.66391    -0.31229     0.08571    -0.17127
  largest force 5.7 meV/Å
point 14
DAV:  14    -0.454978356924E+03   -0.47075E-08   -0.58500E-10  2240   0.130E-04
   1 F= -.45497836E+03 E0= -.45497836E+03  d E =-.524388E-14
  in kB      -8.60728    -5.75936    -5.66418    -0.31231     0.08568    -0.17128
  largest force 5.3 meV/Å
```

The last point's cell, positions and forces are:

```
  volume of cell :      744.19
      direct lattice vectors                 reciprocal lattice vectors
     7.658539800 -0.000912600  0.023380200     0.130542489  0.019900004  0.010834604
    -1.573505800 10.337091000 -0.027577000    -0.000144331  0.096853257  0.051058418
    -0.024784600 -4.961426800  9.411313200    -0.000324725  0.000234362  0.106377793

 POSITION                                       TOTAL-FORCE (eV/Angst)
 -----------------------------------------------------------------------------------
      4.98661      7.79084      2.29903        -0.001389      0.001857     -0.000011
      6.32402     -0.05899      0.47127         0.000783     -0.000493      0.000628
      0.51242      2.12888      8.41864         0.000633      0.000691     -0.000179
     -0.22386     -3.16564      8.73460        -0.003162     -0.000759     -0.000143
      3.22413      8.26051      0.12244        -0.000685      0.001035      0.001753
      0.37764      4.95220      8.73523         0.000237     -0.000397     -0.000093
      2.75271      5.22981      7.36846         0.000431     -0.000881      0.000387
      5.99602      2.92794      1.41332        -0.005017      0.001276     -0.001322
      0.09476     -2.08807      5.36179         0.000837     -0.000299      0.000043
     -0.32449      0.49857      9.12538         0.000527      0.000024     -0.000216
     -0.80945      3.17708      4.87813         0.000035     -0.000091     -0.000195
      4.27476      1.52108      3.35550        -0.000152      0.000157     -0.000196
      3.57668      6.10640      5.88537        -0.000199     -0.000108     -0.000057
      2.38303      3.62951      0.76478         0.000238     -0.000094      0.000097
      6.31173      2.64647      9.19882         0.000606     -0.000012      0.000162
      2.61094     -1.00198      3.28488         0.000227      0.000058      0.000052
      2.08766      3.62447      6.58787         0.000441     -0.000155      0.000036
      0.24541      7.20696      3.88787         0.000297     -0.000110      0.000030
      5.25461      0.86764      7.88555         0.000244     -0.000125     -0.000230
      1.33614      5.62759      1.58216         0.000334     -0.000017      0.000073
      5.59804     -1.98163      6.49888        -0.000127      0.000097     -0.000084
      4.45178      2.98032      5.18042        -0.000135     -0.000090     -0.000015
      0.91736      4.92161      4.98940         0.000062      0.000040     -0.000066
      4.08272      7.63623      4.09406         0.000161     -0.000075      0.000005
      2.50057     -1.57216      5.61632         0.000224     -0.000032     -0.000004
      2.00773      0.48280      8.63359         0.000487      0.000087      0.000000
      1.60228      2.68777      4.49022         0.000300     -0.000131     -0.000216
      5.35431      3.61135      3.02658        -0.000039      0.000069     -0.000007
      5.19277      4.45015      0.44945         0.000041      0.000098     -0.000206
      4.02025      4.42909      8.36423         0.000191     -0.000019      0.000190
      3.92068      9.09848      1.63565         0.000062      0.000044     -0.000039
      3.01261     -4.03247      8.05475         0.000201     -0.000037     -0.000002
      0.52169      0.33495      0.17619         0.000196     -0.000124      0.000161
      5.78895      1.73734      0.10063        -0.000179      0.000206      0.000407
      1.35674      3.46570      9.35803         0.000224     -0.000094      0.000060
      0.08752      3.60457      1.36711        -0.000471     -0.000203      0.000209
      5.63333      6.55059      7.00120         0.000128      0.000058      0.000194
      0.34057     -1.49322      2.93873         0.000146      0.000055      0.000135
      4.25463      6.66430      0.49175        -0.000329     -0.000084     -0.000042
      5.72708      0.89271      5.10690         0.000433     -0.000117      0.000006
     -0.14675      4.20668      7.01537         0.000064     -0.000234      0.000014
      6.14544      6.27460      1.77700         0.000291     -0.000503      0.000189
      0.74053     -1.59469      8.44888         0.000100      0.000105     -0.000055
      1.00653      0.06494      4.69089        -0.000045     -0.000012     -0.000091
      0.49111      1.90739      6.57658         0.000152     -0.000206      0.000107
      6.61406      1.60318      2.95102         0.000460     -0.000023     -0.000378
      5.59900      5.89575      4.72794         0.000468     -0.000184     -0.000018
      5.36598      4.25530      6.69000        -0.000921      0.000897     -0.000565
      0.22282      6.68390      6.24687        -0.000146     -0.000263      0.000256
      4.03257     -2.11790      8.57940         0.000347      0.000120      0.000108
      0.35899      7.70004      1.68930         0.000418     -0.000255     -0.000129
      4.80088     -0.64708      3.62470         0.000230     -0.000064     -0.000167
     -0.52930      5.03480      3.30062         0.000321     -0.000079     -0.000366
      7.07755     -0.14814      6.64999         0.000199      0.000208     -0.000277
      5.62663      2.30091      4.14443         0.000200     -0.000025     -0.000026
      0.63719      3.37295      5.68265         0.000307     -0.000127      0.000106
      1.03063      4.55266      0.26023         0.000225     -0.000017     -0.000029
      4.88598      7.20287      5.56623        -0.000268     -0.000221     -0.000095
      1.32898     -1.53895      4.36081         0.000355      0.000075     -0.000035
      5.78547      6.00027      0.07167         0.000026     -0.000289      0.000004
      3.09255      1.03892      6.25500         0.000136     -0.000220      0.000208
      1.57453      1.32966      2.33487         0.000055      0.000038      0.000053
      3.14540      4.85498      3.47287         0.000184     -0.000025     -0.000117
 -----------------------------------------------------------------------------------
    total drift:                                0.018789      0.002477     -0.032749
```

Strain 1 reversed is ε₁ = −1%.

```
point 1
DAV:  10    -0.454943087421E+03   -0.13603E-05   -0.23633E-05  4944   0.280E-02
   1 F= -.45494309E+03 E0= -.45494309E+03  d E =-.713316E-13
  in kB      17.00377     2.50067     2.98978     0.01438     0.12335     0.06414
  largest force 265.8 meV/Å
point 2
DAV:  11    -0.454973846288E+03    0.10718E-05   -0.33292E-06  3448   0.168E-02
   1 F= -.45497385E+03 E0= -.45497385E+03  d E =-.297806E-11
  in kB       2.64863    -0.19433    -0.67303     0.32426    -0.09945     0.48802
  largest force 32.5 meV/Å
point 3
DAV:   9    -0.454973635045E+03    0.26698E-05   -0.22290E-05  5432   0.422E-02
   1 F= -.45497364E+03 E0= -.45497364E+03  d E =-.350059E-42
  in kB       1.98038    -0.49886    -0.57347     0.43522    -0.08726     0.25097
  largest force 23.4 meV/Å
point 4
DAV:   9    -0.454974917390E+03    0.24199E-05   -0.17841E-05  5216   0.381E-02
   1 F= -.45497492E+03 E0= -.45497492E+03  d E =-.540454E-40
  in kB       2.62137    -0.21374    -0.73006     0.37103    -0.07852     0.40532
  largest force 10.1 meV/Å
point 5
DAV:  14    -0.454975060131E+03   -0.27203E-06   -0.23318E-07  2432   0.445E-03
   1 F= -.45497506E+03 E0= -.45497506E+03  d E =-.273317E-33
  in kB       2.52952    -0.21484    -0.59858     0.48283    -0.10261     0.21113
  largest force 21.5 meV/Å
point 6
DAV:  14    -0.454975185283E+03    0.57691E-07   -0.47279E-08  2248   0.136E-03
   1 F= -.45497519E+03 E0= -.45497519E+03  d E =-.947798E-33
  in kB       2.64739    -0.21010    -0.62561     0.48986    -0.05065     0.35580
  largest force 17.2 meV/Å
point 7
DAV:  14    -0.454975318675E+03   -0.72490E-07   -0.61627E-08  2288   0.214E-03
   1 F= -.45497532E+03 E0= -.45497532E+03  d E =-.643495E-32
  in kB       2.69745    -0.22524    -0.66221     0.46502    -0.09066     0.28274
  largest force 9.0 meV/Å
point 8
DAV:  14    -0.454975422912E+03   -0.41211E-07   -0.32408E-08  2240   0.105E-03
   1 F= -.45497542E+03 E0= -.45497542E+03  d E =-.255430E-31
  in kB       2.69625    -0.26637    -0.72022     0.48085    -0.05217     0.27031
  largest force 9.7 meV/Å
point 9
DAV:  14    -0.454975351958E+03   -0.33862E-07   -0.42502E-08  2240   0.119E-03
   1 F= -.45497535E+03 E0= -.45497535E+03  d E =-.383639E-31
  in kB       2.64632    -0.29538    -0.73238     0.48961    -0.00604     0.31070
  largest force 13.3 meV/Å
point 10
DAV:  14    -0.454975442801E+03    0.22388E-07   -0.31593E-08  2240   0.974E-04
   1 F= -.45497544E+03 E0= -.45497544E+03  d E =-.397236E-31
  in kB       2.71961    -0.26977    -0.67408     0.48911    -0.00235     0.29640
  largest force 5.2 meV/Å
point 11
DAV:  14    -0.454975442678E+03   -0.15934E-08   -0.43939E-10  2240   0.115E-04
   1 F= -.45497544E+03 E0= -.45497544E+03  d E =-.506781E-31
  in kB       2.71967    -0.26975    -0.67401     0.48909    -0.00244     0.29639
  largest force 5.2 meV/Å
```

The last point's cell, positions and forces are:

```
  volume of cell :      729.46
      direct lattice vectors                 reciprocal lattice vectors
     7.506885600 -0.000912600  0.023380200     0.133179710  0.019900003  0.010834604
    -1.542347200 10.337091000 -0.027577000    -0.000147247  0.096853257  0.051058418
    -0.024293800 -4.961426800  9.411313200    -0.000331285  0.000234362  0.106377793

 POSITION                                       TOTAL-FORCE (eV/Angst)
 -----------------------------------------------------------------------------------
      4.85500      7.77462      2.28983        -0.001968      0.001197     -0.000559
      6.17286     -0.04058      0.51194        -0.003442      0.000009      0.001297
      0.45507      2.18304      8.39703        -0.000728     -0.002923     -0.000517
     -0.23236     -3.18755      8.73427         0.000672      0.000137      0.000809
      3.17070      8.26318      0.11502        -0.000014      0.000274     -0.000651
      0.34411      4.95694      8.74282        -0.004383     -0.001506     -0.002273
      2.69690      5.24073      7.41714         0.002254      0.000874      0.003038
      5.85817      2.93154      1.40331        -0.000446      0.000573     -0.000116
      0.09526     -2.09083      5.36320        -0.000130      0.000318      0.000237
     -0.29640      0.51834      9.11182         0.000426     -0.001296     -0.000666
     -0.79172      3.18210      4.87127         0.000436      0.000016      0.000058
      4.17729      1.49737      3.33979         0.000198      0.000249     -0.000017
      3.46412      6.10800      5.90060         0.000123     -0.000275      0.000075
      2.36449      3.60249      0.78565        -0.000115      0.000739      0.000100
      6.17423      2.65812      9.22739         0.000390      0.000163     -0.000024
      2.57693     -1.00847      3.25695         0.000177      0.000016      0.000042
      2.08398      3.62067      6.60374         0.000246      0.000246     -0.000008
      0.26394      7.20067      3.87734         0.000729     -0.000153      0.000242
      5.12910      0.89558      7.89218        -0.000138      0.000377     -0.000657
      1.36731      5.64522      1.55481         0.000136     -0.000297     -0.000357
      5.45453     -1.97848      6.50505        -0.000075     -0.000136      0.000040
      4.32915      2.96730      5.15478        -0.000120     -0.000006      0.000059
      0.91915      4.92496      5.00850         0.000358      0.000061     -0.000153
      3.96391      7.62278      4.10018        -0.000292     -0.000321     -0.000173
      2.49884     -1.56989      5.59082         0.000058      0.000459     -0.000000
      2.03844      0.41353      8.60801        -0.000282     -0.000329      0.000296
      1.60929      2.69433      4.49222         0.000329      0.000047      0.000093
      5.23425      3.59952      3.01165         0.000205      0.000089     -0.000097
      5.07761      4.45140      0.43552         0.000145     -0.000185     -0.000144
      3.97293      4.44158      8.38345         0.000377     -0.000117     -0.000188
      3.80657      9.09765      1.64458         0.000072     -0.000001     -0.000179
      2.92556     -4.01921      8.07044        -0.000043     -0.000363     -0.000095
      0.50151      0.34390      0.21917        -0.000319     -0.000044     -0.000216
      5.63206      1.74138      0.10016         0.000109      0.000189     -0.000052
      1.32916      3.47968      9.34171         0.000082      0.000324     -0.000397
      0.08045      3.64307      1.38307         0.000523      0.000120     -0.000151
      5.52233      6.54814      7.00154         0.000535      0.000085      0.000202
      0.31006     -1.50719      2.93872         0.000161     -0.000329     -0.000127
      4.13361      6.65926      0.52095         0.000599      0.000195     -0.000053
      5.62072      0.89133      5.10828        -0.000021     -0.000006      0.000072
     -0.15241      4.18156      7.02684        -0.000097      0.000068      0.000056
      6.02804      6.25888      1.78424         0.000106      0.000125      0.000535
      0.71671     -1.61332      8.46674         0.000027      0.000437      0.000115
      0.99111      0.06134      4.67631        -0.000236      0.000175     -0.000099
      0.49486      1.89630      6.56822         0.000000      0.000055      0.000130
      6.50871      1.59790      2.94764         0.000350      0.000025     -0.000174
      5.47969      5.88934      4.73308         0.000416      0.000000     -0.000070
      5.22331      4.25911      6.64338         0.000789     -0.000071      0.000727
      0.24763      6.69270      6.22788        -0.000137     -0.000071     -0.000429
      3.91070     -2.08244      8.55471         0.000124      0.000651     -0.000043
      0.37480      7.70074      1.68365        -0.000276     -0.000154     -0.000173
      4.73416     -0.64731      3.64910        -0.000693     -0.000127      0.001103
     -0.50587      5.02470      3.30080         0.000599     -0.000017      0.000120
      6.95001     -0.15866      6.67123         0.000345     -0.000054     -0.000290
      5.51181      2.29215      4.13229         0.000157     -0.000026      0.000078
      0.64631      3.37004      5.68692         0.000216     -0.000078     -0.000184
      1.03827      4.55081      0.25717         0.000163      0.000303     -0.000276
      4.76913      7.20095      5.57261         0.000264      0.000222     -0.000034
      1.31453     -1.54167      4.34482         0.000302     -0.000206      0.000015
      5.66138      6.00367      0.07950        -0.000059      0.000205      0.000125
      3.04083      1.01390      6.24374         0.000120     -0.000047     -0.000083
      1.60145      1.34531      2.32705         0.000355     -0.000021      0.000076
      3.08747      4.89055      3.45968         0.000342      0.000136     -0.000014
 -----------------------------------------------------------------------------------
    total drift:                               -0.027059      0.015784      0.013846
```

Strain 2 is ε₂ = 1%.

```
point 1
DAV:  10    -0.454948634253E+03   -0.54685E-06   -0.30071E-05  5120   0.329E-02
   1 F= -.45494863E+03 E0= -.45494863E+03  d E =-.211534E-35
  in kB      -8.39529   -21.38333    -8.74719    -0.30541     0.05507     0.18476
  largest force 322.4 meV/Å
point 2
DAV:  10    -0.454974301313E+03   -0.19114E-07   -0.45689E-06  3512   0.203E-02
   1 F= -.45497430E+03 E0= -.45497430E+03  d E =-.177827E-29
  in kB      -5.73398    -9.63755    -5.77916    -0.11260    -0.30642    -0.10419
  largest force 20.4 meV/Å
point 3
DAV:   9    -0.454975120457E+03    0.20994E-05   -0.38964E-06  2856   0.218E-02
   1 F= -.45497512E+03 E0= -.45497512E+03  d E =-.133442E-22
  in kB      -5.87336    -9.68456    -5.87107    -0.09093    -0.31073    -0.25303
  largest force 21.8 meV/Å
point 4
DAV:   7    -0.454975434249E+03   -0.12093E-05   -0.29799E-05  5600   0.470E-02
   1 F= -.45497543E+03 E0= -.45497543E+03  d E =-.347440E-20
  in kB      -5.89481    -9.90060    -5.94501     0.00589    -0.30143    -0.36434
  largest force 15.0 meV/Å
point 5
DAV:  14    -0.454954428254E+03    0.57308E-06   -0.70027E-06  3824   0.145E-02
   1 F= -.45495443E+03 E0= -.45495443E+03  d E =-.629800E-21
  in kB      -6.70838   -11.32831    -6.52478     0.67028    -0.26326    -1.14059
  largest force 109.1 meV/Å
point 6
DAV:  14    -0.454975145168E+03   -0.63268E-06   -0.87960E-06  4040   0.121E-02
   1 F= -.45497515E+03 E0= -.45497515E+03  d E =-.208226E-13
  in kB      -5.90426    -9.90159    -5.91181     0.11263    -0.23445    -0.38919
  largest force 16.0 meV/Å
point 7
DAV:  14    -0.454975600006E+03    0.64974E-08   -0.71312E-08  2392   0.187E-03
   1 F= -.45497560E+03 E0= -.45497560E+03  d E =-.858830E-13
  in kB      -5.91652    -9.87888    -5.92778     0.05577    -0.24595    -0.34095
  largest force 13.3 meV/Å
point 8
DAV:  14    -0.454975746029E+03    0.25902E-07   -0.32913E-08  2240   0.104E-03
   1 F= -.45497575E+03 E0= -.45497575E+03  d E =-.246034E-12
  in kB      -5.89020    -9.85841    -5.94915     0.06236    -0.16395    -0.32721
  largest force 13.8 meV/Å
point 9
DAV:  14    -0.454975786029E+03    0.21508E-07   -0.29381E-08  2240   0.110E-03
   1 F= -.45497579E+03 E0= -.45497579E+03  d E =-.292524E-12
  in kB      -5.77565    -9.75750    -5.92362     0.06678    -0.11090    -0.33060
  largest force 21.6 meV/Å
point 10
DAV:  14    -0.454975596557E+03   -0.80981E-08   -0.59469E-08  2264   0.101E-03
   1 F= -.45497560E+03 E0= -.45497560E+03  d E =-.498172E-12
  in kB      -5.67806    -9.51906    -5.88946     0.02021    -0.09899    -0.34882
  largest force 18.2 meV/Å
point 11
DAV:  14    -0.454975878571E+03   -0.14392E-07   -0.40638E-08  2240   0.119E-03
   1 F= -.45497588E+03 E0= -.45497588E+03  d E =-.435973E-12
  in kB      -5.73766    -9.67910    -5.89705     0.05479    -0.11715    -0.32338
  largest force 8.9 meV/Å
point 12
DAV:  14    -0.454975906616E+03   -0.25444E-07   -0.18491E-08  2240   0.731E-04
   1 F= -.45497591E+03 E0= -.45497591E+03  d E =-.487251E-12
  in kB      -5.78308    -9.64635    -5.92140     0.06280    -0.13931    -0.31034
  largest force 6.6 meV/Å
point 13
DAV:  14    -0.454975917254E+03    0.34517E-07   -0.18878E-08  2240   0.674E-04
   1 F= -.45497592E+03 E0= -.45497592E+03  d E =-.547980E-12
  in kB      -5.82321    -9.68975    -5.93246     0.05851    -0.14612    -0.32268
  largest force 6.6 meV/Å
point 14
DAV:  14    -0.454975948962E+03    0.10041E-08   -0.22050E-08  2240   0.727E-04
   1 F= -.45497595E+03 E0= -.45497595E+03  d E =-.497505E-12
  in kB      -5.81835    -9.65250    -5.93338     0.06513    -0.15682    -0.34509
  largest force 7.4 meV/Å
point 15
DAV:  14    -0.454975980089E+03   -0.80036E-09   -0.24089E-08  2240   0.729E-04
   1 F= -.45497598E+03 E0= -.45497598E+03  d E =-.436097E-12
  in kB      -5.82287    -9.60541    -5.92092     0.06096    -0.16542    -0.34156
  largest force 4.7 meV/Å
point 16
DAV:  14    -0.454975980033E+03   -0.16735E-08   -0.40263E-10  2240   0.117E-04
   1 F= -.45497598E+03 E0= -.45497598E+03  d E =-.436294E-12
  in kB      -5.82277    -9.60527    -5.92078     0.06100    -0.16544    -0.34154
  largest force 4.7 meV/Å
```

The last point's cell, positions and forces are:

```
  volume of cell :      744.19
      direct lattice vectors                 reciprocal lattice vectors
     7.582712700 -0.000921700  0.023380200     0.131847913  0.019702973  0.010834604
    -1.557926500 10.440461900 -0.027577000    -0.000145775  0.095894314  0.051058419
    -0.024539200 -5.011041100  9.411313200    -0.000327972  0.000232042  0.106377793

 POSITION                                       TOTAL-FORCE (eV/Angst)
 -----------------------------------------------------------------------------------
      4.93921      7.86723      2.28887         0.002201      0.001227     -0.000298
      6.24315     -0.03350      0.47959         0.001052      0.000195     -0.000861
      0.45585      2.19681      8.40629        -0.002781      0.001436     -0.000085
     -0.23486     -3.20630      8.72883         0.000110     -0.000718     -0.002369
      3.21729      8.35376      0.10486        -0.000114     -0.001051      0.004595
      0.36613      5.00099      8.74215        -0.002697      0.000971     -0.001293
      2.72047      5.28503      7.36680        -0.001306      0.002097     -0.001015
      5.92183      2.97731      1.40574         0.000277     -0.000662      0.001041
      0.09665     -2.11581      5.36201        -0.000468     -0.000133     -0.000121
     -0.30714      0.52479      9.12212        -0.000088      0.000218      0.000270
     -0.81063      3.21417      4.87986         0.000516      0.000193     -0.000222
      4.22497      1.52069      3.35933        -0.000371     -0.000100     -0.000898
      3.51621      6.18374      5.88016        -0.000251     -0.000297      0.000148
      2.35441      3.64009      0.77463         0.000124     -0.000338      0.000458
      6.24139      2.66677      9.20910         0.000171      0.001024      0.000352
      2.61422     -1.02705      3.29561         0.000561      0.000172     -0.001196
      2.08484      3.65960      6.58550         0.000183      0.000776      0.000673
      0.27024      7.27861      3.89915         0.000099     -0.000732     -0.000825
      5.19413      0.88788      7.89003         0.000004      0.000135      0.000388
      1.36668      5.68466      1.56242         0.000130      0.000739     -0.000039
      5.52878     -2.00818      6.50196         0.000141     -0.000166     -0.000304
      4.38481      2.99294      5.17740        -0.000127      0.000544     -0.000177
      0.90710      4.95678      4.99534         0.000318      0.000465     -0.000396
      4.02758      7.71755      4.09275        -0.000096      0.000037     -0.000681
      2.49516     -1.59471      5.62780        -0.000184     -0.000062     -0.000253
      2.02512      0.41539      8.61137         0.000584      0.000316      0.000207
      1.59406      2.71774      4.48660         0.000172     -0.000560     -0.000013
      5.27876      3.62782      3.02535         0.000137      0.000534     -0.000690
      5.13360      4.51179      0.44743        -0.000154     -0.000610      0.000930
      3.99413      4.50097      8.36161         0.000302     -0.000180      0.000505
      3.88853      9.19133      1.62887        -0.000407      0.000050     -0.000360
      2.96930     -4.08024      8.05299         0.000185     -0.000352      0.000677
      0.51031      0.35274      0.18648         0.000285     -0.000297      0.000504
      5.70822      1.76876      0.11009         0.000170     -0.000409      0.000159
      1.34747      3.50044      9.35085        -0.000800      0.000232      0.000217
      0.06909      3.69055      1.38952        -0.000047     -0.000602      0.000324
      5.57536      6.61725      6.99342         0.000110     -0.000539      0.000341
      0.35059     -1.52767      2.94036        -0.000438     -0.000218     -0.000531
      4.19495      6.73100      0.50222         0.000161      0.000254      0.000718
      5.68173      0.91467      5.11384         0.000021     -0.000208     -0.000022
     -0.14956      4.22206      7.02599         0.000060     -0.000080      0.000552
      6.08898      6.33459      1.78152        -0.000150     -0.000059      0.000239
      0.69055     -1.61314      8.46972        -0.000027     -0.000921      0.000198
      1.00310      0.04145      4.69186        -0.000516      0.000760     -0.000460
      0.49457      1.92942      6.56934        -0.000291      0.000012      0.000715
      6.56014      1.63062      2.95588         0.000389     -0.000564     -0.000514
      5.53662      5.96818      4.72124        -0.000130     -0.000138     -0.000655
      5.29604      4.31500      6.65144        -0.000696      0.000471     -0.000548
      0.23816      6.74174      6.22309         0.001215     -0.001742      0.000213
      3.95722     -2.13631      8.57108         0.000303      0.000053     -0.000428
      0.40472      7.75719      1.70578         0.000009      0.000181      0.000124
      4.79631     -0.63861      3.62619         0.002265     -0.000622      0.000996
     -0.53651      5.07250      3.30128        -0.000100     -0.000375     -0.000058
      7.02079     -0.15810      6.66555        -0.000643      0.000487      0.000416
      5.56410      2.31960      4.14600         0.000190      0.000239     -0.000032
      0.63670      3.40172      5.68364        -0.000138     -0.000315     -0.000083
      1.02664      4.59751      0.25947        -0.000495     -0.000110      0.000100
      4.82696      7.28058      5.56394         0.000157     -0.000118      0.000090
      1.33324     -1.56499      4.36536        -0.000058     -0.000460     -0.000335
      5.72382      6.06335      0.07649         0.000310     -0.000313     -0.000002
      3.06212      1.03312      6.24991         0.000017      0.000351      0.000083
      1.57939      1.33597      2.34245         0.000124      0.000009     -0.000482
      3.11200      4.91874      3.46598         0.000527     -0.000124      0.000010
 -----------------------------------------------------------------------------------
    total drift:                                0.054807     -0.002214     -0.022908
```

Strain 2 reversed is ε₂ = −1%.

```
point 1
DAV:  11    -0.454946022887E+03   -0.22475E-05   -0.28173E-06  3480   0.157E-02
   1 F= -.45494602E+03 E0= -.45494602E+03  d E =-.159596E-12
  in kB       2.63617    16.11610     2.89845     0.17717    -0.07677     0.04519
  largest force 352.6 meV/Å
point 2
DAV:  10    -0.454972698610E+03    0.75923E-06   -0.15792E-05  4992   0.247E-02
   1 F= -.45497270E+03 E0= -.45497270E+03  d E =-.186709E-11
  in kB      -0.28660     3.85804    -0.49040    -0.00534     0.39307     0.42281
  largest force 28.7 meV/Å
point 3
DAV:   7    -0.454973273358E+03    0.77723E-06   -0.23081E-05  5496   0.405E-02
   1 F= -.45497327E+03 E0= -.45497327E+03  d E =-.410749E-41
  in kB      -0.43984     3.67384    -0.66151     0.06523     0.41086     0.35461
  largest force 13.5 meV/Å
point 4
DAV:   9    -0.454970933878E+03    0.26866E-05   -0.98716E-06  4064   0.280E-02
   1 F= -.45497093E+03 E0= -.45497093E+03  d E =-.200049E-39
  in kB      -0.47713     4.29451    -0.67924     0.29890     0.28287     0.07518
  largest force 32.6 meV/Å
point 5
DAV:  14    -0.454973230961E+03   -0.62445E-06   -0.31185E-07  2416   0.566E-03
   1 F= -.45497323E+03 E0= -.45497323E+03  d E =-.286784E-39
  in kB      -0.31465     4.15647    -0.52960     0.16548     0.32063     0.28058
  largest force 10.2 meV/Å
point 6
DAV:  14    -0.454973306033E+03    0.76470E-08   -0.67883E-08  2240   0.181E-03
   1 F= -.45497331E+03 E0= -.45497331E+03  d E =-.110135E-38
  in kB      -0.28159     4.23248    -0.47486     0.17587     0.38027     0.29601
  largest force 13.4 meV/Å
point 7
DAV:  14    -0.454973352943E+03   -0.81491E-08   -0.28997E-08  2240   0.877E-04
   1 F= -.45497335E+03 E0= -.45497335E+03  d E =-.115808E-38
  in kB      -0.31050     4.13432    -0.42502     0.12923     0.41899     0.31987
  largest force 11.5 meV/Å
point 8
DAV:  14    -0.454973404269E+03   -0.47330E-07   -0.31011E-08  2240   0.109E-03
   1 F= -.45497340E+03 E0= -.45497340E+03  d E =-.198657E-37
  in kB      -0.32711     4.04175    -0.46308     0.10373     0.43183     0.34960
  largest force 9.7 meV/Å
point 9
DAV:  14    -0.454973436340E+03    0.60318E-08   -0.23520E-08  2240   0.784E-04
   1 F= -.45497344E+03 E0= -.45497344E+03  d E =-.348733E-37
  in kB      -0.28115     4.06033    -0.45868     0.12501     0.41458     0.33871
  largest force 4.9 meV/Å
point 10
DAV:  14    -0.454973436338E+03   -0.23283E-09   -0.37656E-10  2216   0.108E-04
   1 F= -.45497344E+03 E0= -.45497344E+03  d E =-.815496E-37
  in kB      -0.28128     4.06033    -0.45870     0.12508     0.41456     0.33865
  largest force 4.8 meV/Å
```

The last point's cell, positions and forces are:

```
  volume of cell :      729.46
      direct lattice vectors                 reciprocal lattice vectors
     7.582712700 -0.000903500  0.023380200     0.131847913  0.020101013  0.010834604
    -1.557926500 10.233720100 -0.027577000    -0.000145774  0.097831573  0.051058418
    -0.024539200 -4.911812500  9.411313200    -0.000327972  0.000236730  0.106377793

 POSITION                                       TOTAL-FORCE (eV/Angst)
 -----------------------------------------------------------------------------------
      4.91104      7.70241      2.30302         0.001376     -0.000635      0.004175
      6.25707     -0.06749      0.49177        -0.002117      0.003416      0.000872
      0.50242      2.12770      8.40149        -0.001706      0.002040      0.003974
     -0.23007     -3.14460      8.73517         0.000611      0.000045     -0.000125
      3.18749      8.16860      0.13335        -0.000357     -0.001034     -0.000015
      0.36712      4.91273      8.73893        -0.001048     -0.000213     -0.000013
      2.73230      5.18102      7.40172         0.000344     -0.000316     -0.002506
      5.92457      2.87378      1.41293        -0.000039     -0.000542     -0.000662
      0.08916     -2.06194      5.36387        -0.000585      0.000491     -0.000129
     -0.31380      0.49797      9.11275         0.000253      0.000249     -0.000159
     -0.79322      3.14776      4.87175         0.000210     -0.000225      0.000130
      4.22158      1.50090      3.34144         0.000057     -0.000060     -0.000099
      3.52064      6.03068      5.89503         0.000234      0.000370     -0.000100
      2.38633      3.58387      0.76831        -0.000231      0.000066     -0.000061
      6.23827      2.64109      9.21193         0.000019     -0.000221     -0.000203
      2.58439     -0.98238      3.26350         0.000342     -0.000292     -0.000202
      2.08883      3.58008      6.60066        -0.000041     -0.000242     -0.000187
      0.24319      7.13029      3.87607        -0.000243      0.000297     -0.000388
      5.18287      0.87346      7.89250         0.000018      0.000221     -0.000307
      1.33850      5.58232      1.57391         0.000053     -0.000422     -0.000360
      5.51837     -1.95439      6.50032        -0.000101     -0.000337     -0.000384
      4.39346      2.95921      5.16202        -0.000225      0.000002     -0.000490
      0.92866      4.88955      5.00247         0.000346     -0.000974     -0.000399
      4.01906      7.54560      4.09706        -0.000151     -0.000284     -0.000008
      2.49739     -1.54786      5.59556         0.000306     -0.000453     -0.000199
      2.02070      0.47769      8.62828         0.000010     -0.000337     -0.000039
      1.61489      2.66626      4.48908        -0.000197     -0.000306      0.000259
      5.30629      3.58304      3.01446         0.000397     -0.000400     -0.000194
      5.13938      4.39158      0.44409         0.000455      0.000224     -0.000078
      3.99554      4.36806      8.38067         0.000072     -0.000159     -0.000061
      3.84914      9.00941      1.64874         0.000108     -0.000342     -0.000155
      2.97536     -3.97483      8.06383         0.000141     -0.000026     -0.000169
      0.51472      0.33022      0.20020         0.000128     -0.000213     -0.000098
      5.70730      1.70742      0.08910        -0.000034      0.000294     -0.000380
      1.34355      3.44331      9.35231        -0.000188     -0.000112     -0.000318
      0.09170      3.55798      1.35538         0.000132      0.000127     -0.000266
      5.57334      6.47795      7.00636         0.000062      0.000289     -0.000143
      0.31192     -1.47079      2.93862        -0.000079      0.000187      0.000059
      4.19341      6.59149      0.51959         0.000149     -0.000359      0.000088
      5.66297      0.87350      5.10713        -0.000503      0.000586      0.000341
     -0.14269      4.16305      7.01989         0.000379     -0.000106     -0.000151
      6.09257      6.20580      1.77984         0.000061     -0.000122     -0.000174
      0.75589     -1.59201      8.43981        -0.000166     -0.000151     -0.000506
      0.99437      0.08558      4.68002         0.000335     -0.000659      0.000342
      0.49092      1.87221      6.56988        -0.000239      0.000579      0.000791
      6.55734      1.57020      2.94712        -0.000005     -0.000116      0.000261
      5.54150      5.81958      4.73523         0.000062      0.000260      0.000013
      5.30436      4.18857      6.69176        -0.000024     -0.000244     -0.000161
      0.22602      6.62809      6.25078         0.000294     -0.000269     -0.000450
      3.98302     -2.06598      8.55639        -0.001297      0.000419      0.000381
      0.35452      7.64290      1.68269         0.000061     -0.000323     -0.000834
      4.75163     -0.64734      3.64456         0.002752      0.000880      0.000336
     -0.50416      4.98200      3.29929        -0.000045     -0.000356      0.000017
      7.00314     -0.15192      6.66672        -0.000624      0.000165      0.000051
      5.57001      2.27623      4.13498         0.000112     -0.000270      0.000012
      0.64770      3.34001      5.68314         0.000133      0.000093     -0.000088
      1.03877      4.50544      0.25385         0.000129     -0.000078     -0.000320
      4.82466      7.12308      5.57133         0.000153     -0.000291      0.000135
      1.31250     -1.51464      4.34912         0.000012      0.000254     -0.000032
      5.72320      5.94280      0.07781        -0.000161     -0.000121     -0.000215
      3.07057      1.01794      6.25027         0.000032      0.000067     -0.000148
      1.59557      1.33450      2.32070         0.000042      0.000050     -0.000237
      3.11860      4.82822      3.46196         0.000025     -0.000058     -0.000027
 -----------------------------------------------------------------------------------
    total drift:                                0.014591     -0.043691     -0.025850
```

Strain 3 is ε₃ = 1%.

```
point 1
DAV:  11    -0.454950178035E+03   -0.15050E-05   -0.22709E-06  3384   0.139E-02
   1 F= -.45495018E+03 E0= -.45495018E+03  d E =-.210592E-26
  in kB      -8.81010    -9.02380   -20.69026     0.03068    -0.28628    -0.03344
  largest force 288.4 meV/Å
point 2
DAV:  10    -0.454972732054E+03    0.93067E-06   -0.80676E-06  3808   0.137E-02
   1 F= -.45497273E+03 E0= -.45497273E+03  d E =-.818403E-16
  in kB      -5.23758    -5.74287   -10.01423    -0.02580     0.30267    -0.00349
  largest force 21.1 meV/Å
point 3
DAV:   8    -0.454973001090E+03    0.31773E-06   -0.19507E-05  5192   0.262E-02
   1 F= -.45497300E+03 E0= -.45497300E+03  d E =-.470575E-12
  in kB      -5.33284    -5.74169   -10.32640     0.03645     0.30290     0.11874
  largest force 20.4 meV/Å
point 4
DAV:   7    -0.454973234159E+03   -0.92668E-06   -0.40292E-06  3184   0.214E-02
   1 F= -.45497323E+03 E0= -.45497323E+03  d E =-.183549E-12
  in kB      -5.34026    -5.90176   -10.56392     0.03902     0.32306     0.08115
  largest force 13.7 meV/Å
point 5
DAV:  14    -0.454972008536E+03   -0.60404E-06   -0.27598E-07  2480   0.548E-03
   1 F= -.45497201E+03 E0= -.45497201E+03  d E =-.453164E-15
  in kB      -5.71520    -6.14982   -10.98286     0.04012     0.32459     0.02983
  largest force 24.7 meV/Å
point 6
DAV:  14    -0.454973324961E+03   -0.13372E-06   -0.19789E-07  2424   0.304E-03
   1 F= -.45497332E+03 E0= -.45497332E+03  d E =-.144046E-12
  in kB      -5.49674    -5.95303   -10.59533     0.03033     0.33254     0.06646
  largest force 13.4 meV/Å
point 7
DAV:  14    -0.454973238187E+03    0.79781E-07   -0.12623E-07  2312   0.151E-03
   1 F= -.45497324E+03 E0= -.45497324E+03  d E =-.367411E-12
  in kB      -5.48518    -5.88590   -10.48533     0.01940     0.34551     0.02495
  largest force 15.5 meV/Å
point 8
DAV:  14    -0.454973396088E+03   -0.17921E-07   -0.18248E-08  2240   0.751E-04
   1 F= -.45497340E+03 E0= -.45497340E+03  d E =-.634472E-12
  in kB      -5.40937    -5.79072   -10.39849     0.06737     0.31135     0.01468
  largest force 6.0 meV/Å
point 9
DAV:  14    -0.454973450249E+03   -0.20242E-07   -0.27028E-08  2240   0.807E-04
   1 F= -.45497345E+03 E0= -.45497345E+03  d E =-.881473E-12
  in kB      -5.39679    -5.74542   -10.37350     0.06443     0.31400     0.01554
  largest force 7.4 meV/Å
point 10
DAV:  14    -0.454973465105E+03    0.45729E-07   -0.21223E-08  2240   0.795E-04
   1 F= -.45497347E+03 E0= -.45497347E+03  d E =-.132529E-11
  in kB      -5.37488    -5.69340   -10.34819     0.09468     0.30306    -0.01654
  largest force 3.6 meV/Å
point 11
DAV:  14    -0.454973465021E+03   -0.16007E-09   -0.51893E-10  2216   0.139E-04
   1 F= -.45497347E+03 E0= -.45497347E+03  d E =-.148512E-11
  in kB      -5.37484    -5.69345   -10.34827     0.09461     0.30305    -0.01654
  largest force 3.5 meV/Å
```

The last point's cell, positions and forces are:

```
  volume of cell :      744.19
      direct lattice vectors                 reciprocal lattice vectors
     7.582712700 -0.000912600  0.023614000     0.131847913  0.019900003  0.010727331
    -1.557926500 10.337091000 -0.027852800    -0.000145775  0.096853257  0.050552890
    -0.024539200 -4.961426800  9.505426300    -0.000327972  0.000234363  0.105324548

 POSITION                                       TOTAL-FORCE (eV/Angst)
 -----------------------------------------------------------------------------------
      4.91526      7.78350      2.31335        -0.000032      0.002746      0.000123
      6.25494     -0.06137      0.47778         0.001088     -0.002854      0.000691
      0.46739      2.15746      8.48517        -0.001646     -0.000872     -0.001025
      7.34548     -3.18672      8.83699         0.000353     -0.000321     -0.000750
      3.19828      8.26270      0.10547        -0.001021      0.001617      0.002916
      0.36724      4.95835      8.81732         0.000345      0.000294     -0.000473
      2.72957      5.23418      7.44923         0.000327      0.001515     -0.002962
      5.93058      2.92314      1.44615        -0.000959     -0.000297     -0.001726
      0.10620     -2.08999      5.40808         0.000372     -0.000162      0.000431
     -0.30625      0.51196      9.22312         0.000523      0.000260      0.000207
     -0.80750      3.17708      4.93729        -0.000016     -0.000228     -0.000102
      4.22304      1.51852      3.39013        -0.000277     -0.000246     -0.000433
      3.52632      6.11067      5.94639         0.000048      0.000001      0.000214
      2.36998      3.60591      0.78650         0.000709     -0.000611      0.000320
      6.23896      2.64959      9.30334         0.000306      0.000549     -0.000044
      2.58870     -1.00542      3.29039         0.000137      0.000129     -0.000645
      2.08365      3.62451      6.65291         0.000150     -0.000321      0.000547
      0.25374      7.20269      3.90731        -0.000128     -0.000164     -0.000305
      5.19455      0.86362      7.98960        -0.000610     -0.000188     -0.001169
      1.36704      5.63963      1.57244        -0.000239      0.000552      0.000977
      5.53479     -1.97481      6.54942        -0.000336      0.000220      0.000161
      4.38249      2.97877      5.21599        -0.000241     -0.000271      0.000264
      0.90903      4.92286      5.05645         0.000051      0.000045     -0.000263
      4.03072      7.63247      4.14304        -0.000002      0.000061     -0.000301
      2.51157     -1.57189      5.62417         0.000293      0.000080      0.000289
      2.02592      0.43098      8.71371         0.000324      0.000601     -0.000695
      1.59792      2.68864      4.55044         0.000335     -0.000750     -0.000295
      5.29909      3.61098      3.06665         0.000052      0.000205     -0.000153
      5.14220      4.44824      0.46453        -0.000217     -0.000434      0.000906
      3.99751      4.43808      8.44610        -0.000815      0.000005      0.000177
      3.86376      9.09652      1.63963        -0.000248      0.000494     -0.000108
      2.97681     -4.02606      8.12637         0.000701     -0.000002      0.000531
      0.51867      0.33934      0.19249         0.000276      0.000443      0.000253
      5.71717      1.73607      0.12415        -0.000004     -0.000286      0.000129
      1.33993      3.46811      9.43107         0.000432     -0.000104      0.000288
      0.08310      3.63591      1.39967        -0.000321     -0.000554      0.000597
      5.58149      6.56046      7.06104        -0.000328      0.000150      0.000477
      0.31709     -1.50257      2.97650        -0.000080      0.000311     -0.000867
      4.19571      6.65866      0.50791        -0.001127      0.000225     -0.000146
      5.66055      0.89241      5.15718         0.000116     -0.000124      0.000222
     -0.15101      4.19117      7.08640        -0.000271     -0.000098      0.000278
      6.08951      6.27443      1.79124         0.000897     -0.000384      0.000810
      0.71681     -1.61097      8.57007         0.000255     -0.001136     -0.000897
      1.00302      0.06201      4.71803        -0.000015      0.000312     -0.000090
      0.49179      1.89999      6.63894         0.000008     -0.000300      0.000262
      6.55998      1.60493      3.00295         0.000337     -0.000382     -0.000380
      5.54419      5.89289      4.78729         0.000308     -0.000203     -0.000117
      5.29247      4.26579      6.72079        -0.000251     -0.000046      0.000644
      0.24899      6.69892      6.29316        -0.000091      0.000698      0.000044
      3.96880     -2.10960      8.69951         0.000394     -0.000251     -0.000116
      0.37462      7.70481      1.69665         0.000045     -0.000396      0.000376
      4.76817     -0.64268      3.64807        -0.000534     -0.000297     -0.000321
     -0.52150      5.03966      3.34077        -0.000115      0.000117      0.000004
      7.00467     -0.15105      6.71870         0.000048      0.000714     -0.000265
      5.56400      2.30077      4.19014         0.000079      0.000006      0.000218
      0.63652      3.37027      5.74565        -0.000173     -0.000094      0.000156
      1.03480      4.55054      0.26931         0.000050      0.000212     -0.000141
      4.83417      7.20714      5.61934        -0.000151     -0.000104     -0.000135
      1.32373     -1.54167      4.38407         0.000046      0.000167      0.000597
      5.72561      5.99869      0.08395         0.000706     -0.000216      0.000435
      3.06884      1.01882      6.32375         0.000217      0.000199     -0.000050
      1.56971      1.34191      2.36548        -0.000024     -0.000049      0.000006
      3.10795      4.87194      3.51685        -0.000051     -0.000185      0.000422
 -----------------------------------------------------------------------------------
    total drift:                               -0.022460     -0.010022     -0.015535
```

Strain 3 reversed is ε₃ = −1%.

```
point 1
DAV:  10    -0.454947083688E+03   -0.13142E-05   -0.20501E-05  4960   0.290E-02
   1 F= -.45494708E+03 E0= -.45494708E+03  d E =-.638343E-17
  in kB       3.03097     2.82533    15.52357    -0.20418     0.37026     0.30487
  largest force 314.2 meV/Å
point 2
DAV:  10    -0.454971509888E+03   -0.39818E-06   -0.16264E-05  4968   0.279E-02
   1 F= -.45497151E+03 E0= -.45497151E+03  d E =-.737354E-13
  in kB      -0.43770    -0.40516     4.45101    -0.07974    -0.23887     0.19474
  largest force 23.1 meV/Å
point 3
DAV:  10    -0.454970812025E+03   -0.19851E-05   -0.20580E-06  2824   0.132E-02
   1 F= -.45497081E+03 E0= -.45497081E+03  d E =-.851540E-11
  in kB      -0.62811    -0.71813     3.64573     0.04798    -0.32194     0.08609
  largest force 36.4 meV/Å
point 4
DAV:   9    -0.454972496658E+03    0.22699E-05   -0.97843E-06  4048   0.309E-02
   1 F= -.45497250E+03 E0= -.45497250E+03  d E =-.787206E-38
  in kB      -0.68699    -0.40513     4.24712     0.01569    -0.31565     0.11164
  largest force 19.0 meV/Å
point 5
DAV:  14    -0.454972543667E+03    0.90222E-08   -0.43082E-08  2248   0.113E-03
   1 F= -.45497254E+03 E0= -.45497254E+03  d E =-.156836E-36
  in kB      -0.70223    -0.37119     4.19470    -0.00399    -0.33008     0.08898
  largest force 27.7 meV/Å
point 6
DAV:  14    -0.454972679155E+03   -0.21755E-08   -0.36700E-08  2240   0.130E-03
   1 F= -.45497268E+03 E0= -.45497268E+03  d E =-.108846E-35
  in kB      -0.59826    -0.34961     4.25917    -0.02930    -0.31740     0.05853
  largest force 19.8 meV/Å
point 7
DAV:  14    -0.454972687522E+03   -0.20111E-07   -0.65591E-08  2264   0.101E-03
   1 F= -.45497269E+03 E0= -.45497269E+03  d E =-.111988E-34
  in kB      -0.52198    -0.41596     4.24888    -0.06390    -0.29589     0.06394
  largest force 18.5 meV/Å
point 8
DAV:  14    -0.454972757413E+03    0.32182E-07   -0.19055E-08  2240   0.750E-04
   1 F= -.45497276E+03 E0= -.45497276E+03  d E =-.305138E-34
  in kB      -0.53094    -0.35252     4.28533    -0.01308    -0.32547     0.08990
  largest force 10.8 meV/Å
point 9
DAV:  14    -0.454972746692E+03    0.68176E-08   -0.25157E-08  2240   0.914E-04
   1 F= -.45497275E+03 E0= -.45497275E+03  d E =-.483800E-34
  in kB      -0.60889    -0.32446     4.23581     0.00585    -0.35276     0.05085
  largest force 10.6 meV/Å
point 10
DAV:  14    -0.454972790052E+03   -0.63737E-08   -0.20057E-08  2240   0.692E-04
   1 F= -.45497279E+03 E0= -.45497279E+03  d E =-.512287E-34
  in kB      -0.59310    -0.33557     4.25879     0.01363    -0.34367     0.06335
  largest force 5.1 meV/Å
point 11
DAV:  14    -0.454972790073E+03    0.15207E-08   -0.38776E-10  2240   0.104E-04
   1 F= -.45497279E+03 E0= -.45497279E+03  d E =-.534430E-34
  in kB      -0.59339    -0.33580     4.25844     0.01366    -0.34369     0.06339
  largest force 5.0 meV/Å
```

The last point's cell, positions and forces are:

```
  volume of cell :      729.46
      direct lattice vectors                 reciprocal lattice vectors
     7.582712700 -0.000912600  0.023146400     0.131847913  0.019900003  0.010944044
    -1.557926500 10.337091000 -0.027301200    -0.000145775  0.096853257  0.051574160
    -0.024539200 -4.961426800  9.317200100    -0.000327972  0.000234362  0.107452315

 POSITION                                       TOTAL-FORCE (eV/Angst)
 -----------------------------------------------------------------------------------
      4.92007      7.78660      2.26314        -0.000085      0.000060     -0.000678
      6.23535     -0.03692      0.49338        -0.000418     -0.000135      0.000183
      0.50266      2.14454      8.32417         0.001650     -0.001987     -0.001484
     -0.22004     -3.16591      8.65873         0.002521     -0.004297      0.000707
      3.19634      8.25828      0.12556         0.000064     -0.000013      0.000153
      0.36201      4.94522      8.67492        -0.000565     -0.001286      0.000245
      2.72314      5.23405      7.32935         0.000007     -0.000303     -0.000253
      5.92072      2.93286      1.37782        -0.002228      0.003192     -0.001672
      0.08259     -2.08515      5.31461         0.000343      0.000163      0.000047
     -0.31560      0.49807      9.01368        -0.000592     -0.000163     -0.000397
     -0.79472      3.18462      4.81577         0.000142      0.000251      0.000071
      4.22484      1.50634      3.30699         0.000262      0.000092      0.000164
      3.51383      6.10692      5.83689        -0.000422      0.000015     -0.000042
      2.37996      3.62339      0.76385         0.000370      0.000179      0.000219
      6.25003      2.65016      9.11997         0.000189      0.000394     -0.000327
      2.59912     -1.00594      3.24780        -0.000361     -0.000264      0.000137
      2.09040      3.61647      6.53748        -0.000159     -0.000009      0.000221
      0.25754      7.20517      3.86206         0.000231     -0.000142      0.000087
      5.18483      0.89461      7.79296         0.000011      0.000323      0.000739
      1.33474      5.62592      1.56787        -0.000086      0.000032     -0.000072
      5.51413     -1.98068      6.44675         0.000079     -0.000168     -0.000173
      4.39723      2.97345      5.12341         0.000108      0.000029      0.000154
      0.92761      4.92669      4.94682        -0.000149      0.000204      0.000319
      4.01608      7.62724      4.04610         0.000552     -0.000092      0.000214
      2.48644     -1.56451      5.58105        -0.000448      0.000106     -0.000157
      2.02002      0.46798      8.53191        -0.000162      0.000175      0.000181
      1.61262      2.69854      4.42857        -0.000437      0.000721     -0.000136
      5.28868      3.60475      2.97608         0.000103     -0.000093      0.000261
      5.12619      4.45311      0.42733         0.000247      0.000121     -0.000015
      3.99614      4.42897      8.29479        -0.000094      0.000227      0.000063
      3.85728      9.10637      1.63460         0.000053      0.000136     -0.000001
      2.96663     -4.03115      8.00557        -0.000226     -0.000123      0.000058
      0.50256      0.33676      0.19997        -0.000081      0.000018      0.000220
      5.70298      1.74356      0.07836         0.000058      0.000455     -0.000209
      1.34809      3.46617      9.26829         0.000006      0.000177      0.000329
      0.08543      3.60415      1.34794        -0.000214      0.000092      0.000071
      5.57193      6.54528      6.94154        -0.000495      0.000085     -0.000159
      0.33433     -1.50257      2.89700         0.000576     -0.000110      0.000214
      4.19499      6.66732      0.51114         0.000283      0.000348      0.000035
      5.68249      0.89438      5.05883         0.000114      0.000110      0.000153
     -0.14279      4.19373      6.96099         0.000121     -0.000210      0.000585
      6.08863      6.25914      1.77051         0.000078      0.000224     -0.000415
      0.74691     -1.60038      8.34431         0.000011      0.000222     -0.000202
      0.99311      0.06628      4.64069        -0.000076      0.000115      0.000070
      0.49574      1.89977      6.50006         0.000023      0.000025     -0.000393
      6.55925      1.59974      2.89864        -0.000292      0.000382      0.000226
      5.53529      5.89435      4.67496        -0.000112      0.000017      0.000144
      5.30566      4.25894      6.60989         0.000706      0.000634     -0.000010
      0.22581      6.68323      6.18820         0.000773     -0.000331     -0.000306
      3.97239     -2.09418      8.44624        -0.000246     -0.000065      0.000859
      0.37213      7.68784      1.68274        -0.000300     -0.000025     -0.000317
      4.76232     -0.64768      3.62295        -0.001958      0.000015     -0.000651
     -0.51357      5.01989      3.26400        -0.000003      0.000119      0.000160
      7.01189     -0.15318      6.59875         0.000098     -0.000079      0.000168
      5.57184      2.29651      4.09009        -0.000002     -0.000086     -0.000405
      0.64803      3.37346      5.62501         0.000221     -0.000379      0.000222
      1.03466      4.54879      0.24800         0.000380      0.000370     -0.000063
      4.82020      7.20042      5.51615        -0.000069      0.000245     -0.000003
      1.31852     -1.53773      4.31873         0.000090     -0.000136      0.000118
      5.72258      6.00294      0.07018        -0.000264      0.000237      0.000071
      3.06435      1.03356      6.17513         0.000002      0.000116      0.000203
      1.60838      1.33468      2.29541         0.000040      0.000018      0.000182
      3.12485      4.87758      3.41729         0.000031      0.000055      0.000291
 -----------------------------------------------------------------------------------
    total drift:                               -0.004021      0.012619     -0.014951
```

Strain 4 is ε₄ = 1.5%.

```
point 1
DAV:  10    -0.454955939545E+03   -0.21001E-05   -0.28660E-05  5128   0.316E-02
   1 F= -.45495594E+03 E0= -.45495594E+03  d E =-.224165E-37
  in kB      -3.10787    -2.92104    -3.37421     0.03673    -9.82879     0.16224
  largest force 171.9 meV/Å
point 2
DAV:  11    -0.454978459132E+03    0.23381E-05   -0.91133E-06  3760   0.123E-02
   1 F= -.45497846E+03 E0= -.45497846E+03  d E =-.105964E-27
  in kB      -2.74828    -3.48858    -2.55764    -0.42362    -2.87644     0.28755
  largest force 21.5 meV/Å
point 3
DAV:   9    -0.454978611749E+03    0.30493E-05   -0.10992E-05  4272   0.348E-02
   1 F= -.45497861E+03 E0= -.45497861E+03  d E =-.932248E-23
  in kB      -3.00954    -3.56923    -2.81045    -0.29414    -2.74166    -0.17806
  largest force 18.9 meV/Å
point 4
DAV:   7    -0.454979304023E+03    0.22926E-05   -0.30213E-05  5488   0.479E-02
   1 F= -.45497930E+03 E0= -.45497930E+03  d E =-.291990E-20
  in kB      -2.93901    -3.57549    -2.87585    -0.28731    -3.00611    -0.00371
  largest force 14.2 meV/Å
point 5
DAV:  14    -0.454976531147E+03   -0.87581E-06   -0.68436E-07  2480   0.476E-03
   1 F= -.45497653E+03 E0= -.45497653E+03  d E =-.529432E-18
  in kB      -2.94187    -3.72622    -3.05486    -0.29533    -3.16445     0.38855
  largest force 36.5 meV/Å
point 6
DAV:  14    -0.454979371494E+03   -0.81549E-07   -0.32180E-07  2464   0.415E-03
   1 F= -.45497937E+03 E0= -.45497937E+03  d E =-.151050E-18
  in kB      -2.89296    -3.54967    -2.81204    -0.28293    -2.93493     0.14839
  largest force 11.3 meV/Å
point 7
DAV:  14    -0.454979552011E+03   -0.14712E-07   -0.24037E-08  2240   0.940E-04
   1 F= -.45497955E+03 E0= -.45497955E+03  d E =-.183513E-18
  in kB      -3.00973    -3.55446    -2.81898    -0.28996    -2.88381     0.13738
  largest force 18.0 meV/Å
point 8
DAV:  14    -0.454979654444E+03   -0.78857E-07   -0.67046E-08  2256   0.190E-03
   1 F= -.45497965E+03 E0= -.45497965E+03  d E =-.292492E-18
  in kB      -3.09119    -3.58992    -2.87958    -0.27482    -2.86368     0.08582
  largest force 9.7 meV/Å
point 9
DAV:  14    -0.454979691767E+03   -0.44529E-08   -0.16192E-08  2240   0.738E-04
   1 F= -.45497969E+03 E0= -.45497969E+03  d E =-.149692E-18
  in kB      -3.03336    -3.55778    -2.82663    -0.26730    -2.87389     0.07574
  largest force 6.7 meV/Å
point 10
DAV:  14    -0.454979725746E+03   -0.24542E-07   -0.19478E-08  2240   0.701E-04
   1 F= -.45497973E+03 E0= -.45497973E+03  d E =-.286253E-18
  in kB      -3.04688    -3.53115    -2.83448    -0.26442    -2.85262     0.09862
  largest force 5.4 meV/Å
point 11
DAV:  14    -0.454979725805E+03   -0.19092E-07   -0.55793E-10  2216   0.948E-05
   1 F= -.45497973E+03 E0= -.45497973E+03  d E =-.292675E-18
  in kB      -3.04631    -3.53061    -2.83406    -0.26444    -2.85259     0.09866
  largest force 5.3 meV/Å
```

The last point's cell, positions and forces are:

```
  volume of cell :      736.78
      direct lattice vectors                 reciprocal lattice vectors
     7.582712700 -0.000737200  0.023373400     0.131847913  0.019819858  0.010685955
    -1.557926500 10.336884200  0.049951200    -0.000145776  0.096475745  0.050334851
    -0.024539200 -4.890842000  9.374102500    -0.000327973 -0.000563503  0.106382019

 POSITION                                       TOTAL-FORCE (eV/Angst)
 -----------------------------------------------------------------------------------
      4.92837      7.81188      2.37354        -0.000067     -0.004446      0.002905
      6.23413     -0.04065      0.48526         0.002375     -0.003568      0.000745
      0.49325      2.23140      8.41597         0.001059      0.000430      0.002280
     -0.23349     -3.10280      8.70470         0.000550      0.001425     -0.000097
      3.19032      8.26785      0.19228         0.004220      0.000337      0.000774
      0.33719      5.01860      8.77412         0.000754      0.001102      0.000991
      2.70353      5.27912      7.42737         0.001985      0.000364      0.001350
      5.92094      2.93946      1.43400        -0.000204      0.000188     -0.000101
      0.10339     -2.05530      5.34507         0.000077     -0.000460      0.000366
     -0.31630      0.59778      9.13424        -0.000039     -0.000213     -0.000509
     -0.78588      3.20723      4.88875        -0.000432     -0.000306     -0.000092
      4.21924      1.54347      3.38536         0.000239      0.000282     -0.000099
      3.52791      6.14223      5.94394        -0.000439     -0.000148     -0.000291
      2.36517      3.61758      0.79718         0.000097     -0.000044     -0.000271
      6.23252      2.73871      9.20843        -0.000053      0.000138     -0.000295
      2.59818     -0.97372      3.24998        -0.000409      0.000241     -0.000193
      2.09589      3.65552      6.61705        -0.000153     -0.000051     -0.000294
      0.25524      7.23591      3.93434        -0.000178     -0.000124     -0.000135
      5.19230      0.96034      7.88900        -0.000458      0.000179     -0.000324
      1.35239      5.63943      1.61493        -0.000590      0.000073     -0.000083
      5.53436     -1.94526      6.48374        -0.000006      0.000113     -0.000320
      4.40733      3.00782      5.20491        -0.000324     -0.000118     -0.000546
      0.93049      4.95463      5.01793        -0.000095     -0.000045     -0.000441
      4.03380      7.66269      4.15622        -0.000073      0.000367     -0.000179
      2.50995     -1.54400      5.58087        -0.000014     -0.000094      0.000066
      2.01349      0.53234      8.62524        -0.000388      0.000140     -0.000239
      1.62283      2.72533      4.50806        -0.000421      0.000193      0.000188
      5.29509      3.63279      3.04681         0.000090     -0.000034     -0.000115
      5.12919      4.46493      0.48141        -0.000135     -0.000229     -0.000214
      3.98511      4.51295      8.41460        -0.000045     -0.000001     -0.000260
      3.85419      9.10712      1.71397        -0.000084      0.000069      0.000028
      2.95649     -3.96943      8.02221         0.000034     -0.000016     -0.000096
      0.50262      0.34094      0.20646        -0.000422      0.000432     -0.000338
      5.70810      1.75260      0.11890        -0.000354      0.000191      0.000164
      1.33920      3.54802      9.37144         0.000053     -0.000020     -0.000238
      0.07948      3.63217      1.41174        -0.000242     -0.000031      0.000195
      5.58457      6.58476      7.06072        -0.000750     -0.000413      0.000050
      0.32933     -1.46317      2.92126        -0.000435      0.000198     -0.000540
      4.18431      6.67160      0.54015        -0.000665     -0.000000     -0.000196
      5.68224      0.91972      5.12872        -0.000575      0.000050      0.000075
     -0.13760      4.22884      7.03919        -0.000059      0.000023      0.000024
      6.07395      6.29419      1.82430        -0.000530     -0.000036      0.000462
      0.70724     -1.51420      8.45001        -0.000268      0.000339     -0.000209
      1.00921      0.09674      4.67167        -0.000199      0.000425      0.000048
      0.50487      1.93389      6.58429        -0.000315      0.000232      0.000178
      6.55184      1.62262      2.96799        -0.000354      0.000183      0.000231
      5.55241      5.92600      4.78958        -0.000128     -0.000110      0.000087
      5.29875      4.27624      6.72739        -0.000120     -0.000150     -0.001138
      0.23371      6.70663      6.26255        -0.000481      0.000119     -0.000189
      3.95919     -2.04450      8.55338         0.000046      0.000524     -0.000859
      0.36524      7.71331      1.74334         0.001223      0.001050     -0.000322
      4.77081     -0.61460      3.63566        -0.000419     -0.000171     -0.000499
     -0.52120      5.05332      3.33408        -0.000176      0.000012     -0.000594
      7.02664     -0.11806      6.67175        -0.000615      0.000423     -0.000368
      5.57391      2.32614      4.16549        -0.000058     -0.000074      0.000136
      0.65449      3.40258      5.70008        -0.000112     -0.000265     -0.000116
      1.02599      4.56289      0.29857        -0.000028      0.000017     -0.000178
      4.83588      7.23522      5.62911        -0.000239      0.000214     -0.000093
      1.32853     -1.50597      4.33333        -0.000146      0.000274     -0.000147
      5.71485      6.01822      0.11521        -0.000286      0.000537      0.000218
      3.06939      1.05414      6.24877        -0.000228     -0.000030     -0.000151
      1.58032      1.36887      2.33785        -0.000136      0.000036      0.000103
      3.13093      4.90807      3.50740         0.000146      0.000281     -0.000292
 -----------------------------------------------------------------------------------
    total drift:                               -0.015266      0.017617     -0.011567
```

Strain 4 reversed is ε₄ = −1.5%.

```
point 1
DAV:  10    -0.454956557364E+03   -0.21386E-05   -0.31061E-05  5104   0.348E-02
   1 F= -.45495656E+03 E0= -.45495656E+03  d E =-.520386E-45
  in kB      -2.77736    -3.09843    -2.34270    -0.18829     9.83555     0.07402
  largest force 165.8 meV/Å
point 2
DAV:  10    -0.454978907615E+03    0.77758E-07   -0.29905E-05  5552   0.432E-02
   1 F= -.45497891E+03 E0= -.45497891E+03  d E =-.414463E-31
  in kB      -3.19699    -2.41718    -3.37918     0.25181     2.98225     0.07422
  largest force 24.4 meV/Å
point 3
DAV:   9    -0.454979117314E+03    0.11724E-05   -0.67255E-06  3368   0.272E-02
   1 F= -.45497912E+03 E0= -.45497912E+03  d E =-.161634E-26
  in kB      -3.06211    -2.51203    -3.55590     0.29736     2.96911     0.29590
  largest force 18.6 meV/Å
point 4
DAV:   7    -0.454979483835E+03    0.10556E-05   -0.54998E-06  3416   0.192E-02
   1 F= -.45497948E+03 E0= -.45497948E+03  d E =-.168392E-25
  in kB      -3.19923    -2.70070    -3.54103     0.33680     3.12032     0.26133
  largest force 20.1 meV/Å
point 5
DAV:  14    -0.454975797011E+03   -0.53344E-06   -0.67479E-07  2432   0.973E-03
   1 F= -.45497580E+03 E0= -.45497580E+03  d E =-.404925E-28
  in kB      -3.67535    -3.02716    -3.61906     0.46540     3.34514     0.06204
  largest force 31.7 meV/Å
point 6
DAV:  14    -0.454979485101E+03   -0.37875E-06   -0.14539E-07  2432   0.472E-03
   1 F= -.45497949E+03 E0= -.45497949E+03  d E =-.504975E-24
  in kB      -3.27361    -2.63512    -3.54584     0.32678     3.12984     0.18737
  largest force 12.6 meV/Å
point 7
DAV:  14    -0.454979659913E+03    0.14217E-07   -0.25107E-08  2240   0.984E-04
   1 F= -.45497966E+03 E0= -.45497966E+03  d E =-.655772E-24
  in kB      -3.21067    -2.62968    -3.52978     0.33637     3.08938     0.21216
  largest force 8.4 meV/Å
point 8
DAV:  14    -0.454979567964E+03    0.15752E-07   -0.41953E-08  2240   0.125E-03
   1 F= -.45497957E+03 E0= -.45497957E+03  d E =-.580977E-23
  in kB      -3.16346    -2.63332    -3.53703     0.38370     3.07408     0.21023
  largest force 12.4 meV/Å
point 9
DAV:  14    -0.454979673523E+03   -0.72032E-08   -0.25147E-08  2240   0.847E-04
   1 F= -.45497967E+03 E0= -.45497967E+03  d E =-.163847E-23
  in kB      -3.17162    -2.60061    -3.53067     0.34959     3.07769     0.20300
  largest force 2.6 meV/Å
point 10
DAV:  14    -0.454979673626E+03    0.55661E-08   -0.37710E-10  2240   0.152E-04
   1 F= -.45497967E+03 E0= -.45497967E+03  d E =-.165887E-23
  in kB      -3.17124    -2.60017    -3.53016     0.34958     3.07772     0.20297
  largest force 2.7 meV/Å
```

The last point's cell, positions and forces are:

```
  volume of cell :      736.78
      direct lattice vectors                 reciprocal lattice vectors
     7.582712700 -0.001088000  0.023387000     0.131847913  0.019982387  0.010984472
    -1.557926500 10.337297800 -0.105105200    -0.000145774  0.097241666  0.051787731
    -0.024539200 -5.032011600  9.448523900    -0.000327972  0.001032254  0.106385535

 POSITION                                       TOTAL-FORCE (eV/Angst)
 -----------------------------------------------------------------------------------
      4.91745      7.76718      2.22445        -0.000076     -0.000462     -0.000458
      6.24711     -0.05869      0.48668        -0.000415     -0.001092      0.000734
      0.46488      2.09305      8.39258        -0.000840      0.001788     -0.000677
     -0.23102     -3.25317      8.76160        -0.001079      0.002193     -0.001084
      3.20049      8.25692      0.04919         0.000060     -0.000516     -0.000336
      0.37315      4.89200      8.70174         0.000034      0.000982     -0.001706
      2.73950      5.19724      7.35500         0.000073     -0.000032     -0.000417
      5.93184      2.91214      1.38520        -0.000399     -0.000285     -0.000283
      0.09092     -2.12529      5.38077         0.000476     -0.000315      0.000355
     -0.30191      0.42759      9.10734         0.000092     -0.000173     -0.000203
     -0.81092      3.14906      4.85581         0.000038     -0.000123     -0.000255
      4.23178      1.47048      3.31595         0.000198      0.000096      0.000370
      3.51386      6.07396      5.84203         0.000059     -0.000003     -0.000131
      2.37900      3.60805      0.75064         0.000024     -0.000197      0.000128
      6.24910      2.57008      9.21005        -0.000043     -0.000053      0.000209
      2.59511     -1.03775      3.29453        -0.000110      0.000051      0.000135
      2.07801      3.59132      6.56958        -0.000013     -0.000044      0.000118
      0.25770      7.17130      3.83158         0.000017      0.000022     -0.000033
      5.19266      0.79816      7.88996         0.000014      0.000357      0.000333
      1.35811      5.63117      1.52347        -0.000061     -0.000025      0.000051
      5.52294     -2.01483      6.52127         0.000031     -0.000277      0.000021
      4.37842      2.93774      5.13455         0.000434     -0.000061      0.000039
      0.90765      4.89095      4.97387         0.000064      0.000017     -0.000041
      4.01646      7.59728      4.03912         0.000060     -0.000038      0.000008
      2.49485     -1.60025      5.62843         0.000067     -0.000096      0.000006
      2.03480      0.35894      8.61557         0.000152     -0.000119     -0.000002
      1.59489      2.65596      4.47023         0.000089      0.000032      0.000195
      5.29085      3.57361      2.99208         0.000049     -0.000079      0.000011
      5.14497      4.43966      0.41021         0.000144     -0.000239      0.000032
      3.99821      4.35606      8.32906         0.000135     -0.000018      0.000155
      3.86978      9.09228      1.56864         0.000074     -0.000115     -0.000014
      2.97405     -4.08025      8.10361         0.000017      0.000090      0.000299
      0.50861      0.33558      0.18772         0.000487     -0.000464      0.000079
      5.70406      1.72676      0.07806         0.000063     -0.000074      0.000143
      1.34324      3.40157      9.32671         0.000046      0.000097      0.000128
      0.08518      3.61941      1.34079        -0.000082     -0.000098     -0.000102
      5.57368      6.51090      6.94166        -0.000126      0.000022     -0.000027
      0.32773     -1.53340      2.95814        -0.000031     -0.000147      0.000205
      4.20271      6.65319      0.47008         0.000228     -0.000314      0.000504
      5.67023      0.86198      5.08829         0.000108     -0.000217     -0.000018
     -0.15803      4.15776      6.99869        -0.000004     -0.000110      0.000221
      6.09948      6.25016      1.73756         0.000198     -0.000126      0.000234
      0.74018     -1.69304      8.46753         0.000378      0.000081      0.000105
      0.99491      0.02876      4.69998         0.000045     -0.000162      0.000059
      0.48573      1.86909      6.55592         0.000039     -0.000017      0.000183
      6.56890      1.57480      2.92866        -0.000182      0.000090      0.000093
      5.52755      5.85799      4.67162         0.000056      0.000108      0.000041
      5.29593      4.23364      6.61273         0.000296     -0.000468      0.000148
      0.23839      6.66697      6.20597         0.000024      0.000007     -0.000424
      3.97687     -2.15203      8.58352        -0.000049     -0.000006      0.000140
      0.38009      7.68353      1.63234        -0.000764      0.001679      0.000721
      4.76273     -0.68454      3.64756        -0.001383     -0.000523     -0.000688
     -0.51910      5.00292      3.26380         0.000442     -0.000181      0.000186
      7.00575     -0.18802      6.65005         0.000377      0.000013      0.000214
      5.56556      2.26352      4.11212         0.000198     -0.000012      0.000080
      0.63344      3.33913      5.66367         0.000017      0.000091     -0.000030
      1.04207      4.54135      0.21936         0.000011     -0.000268      0.000094
      4.82234      7.16793      5.51080        -0.000031     -0.000105      0.000147
      1.32009     -1.57499      4.37456         0.000137     -0.000161      0.000030
      5.73203      5.98900      0.03743        -0.000065     -0.000063     -0.000130
      3.06764      0.99977      6.25540        -0.000026      0.000049      0.000075
      1.59788      1.30135      2.32238         0.000134      0.000026      0.000019
      3.10525      4.83938      3.42524         0.000094     -0.000014      0.000014
 -----------------------------------------------------------------------------------
    total drift:                               -0.011465     -0.006529     -0.066657
```

Strain 5 is ε₅ = 1.5%.

```
point 1
DAV:  10    -0.454955839174E+03   -0.17687E-05   -0.24290E-05  5016   0.302E-02
   1 F= -.45495584E+03 E0= -.45495584E+03  d E =-.113085E-33
  in kB      -2.73277    -3.07131    -3.13509    -0.26247     0.06414   -10.05526
  largest force 191.9 meV/Å
point 2
DAV:  11    -0.454979703921E+03    0.26089E-05   -0.13580E-05  4328   0.346E-02
   1 F= -.45497970E+03 E0= -.45497970E+03  d E =-.748522E-33
  in kB      -3.40257    -3.53504    -3.50499    -0.47081     0.23520    -1.30546
  largest force 90.2 meV/Å
point 3
DAV:  11    -0.454977881260E+03    0.24157E-05   -0.31795E-06  3096   0.118E-02
   1 F= -.45497788E+03 E0= -.45497788E+03  d E =-.175618E-40
  in kB      -3.20836    -3.46199    -2.86068    -0.25491    -0.06666    -0.65072
  largest force 78.3 meV/Å
point 4
DAV:  10    -0.454983283541E+03    0.13368E-05   -0.19374E-06  3424   0.108E-02
   1 F= -.45498328E+03 E0= -.45498328E+03  d E =-.206267E-28
  in kB      -3.40786    -3.36013    -3.26857    -0.22313     0.10091    -1.65243
  largest force 21.6 meV/Å
point 5
DAV:  14    -0.454982590823E+03   -0.36700E-07   -0.68637E-07  2432   0.460E-03
   1 F= -.45498259E+03 E0= -.45498259E+03  d E =-.436489E-28
  in kB      -3.76888    -3.38563    -3.35901    -0.23395     0.01930    -1.95607
  largest force 42.9 meV/Å
point 6
DAV:  14    -0.454984075072E+03   -0.21513E-06   -0.45108E-07  2432   0.519E-03
   1 F= -.45498408E+03 E0= -.45498408E+03  d E =-.111092E-23
  in kB      -3.53116    -3.44455    -3.33303    -0.23069     0.07508    -1.75781
  largest force 11.9 meV/Å
point 7
DAV:  14    -0.454984183107E+03   -0.28704E-07   -0.54885E-08  2240   0.156E-03
   1 F= -.45498418E+03 E0= -.45498418E+03  d E =-.264440E-22
  in kB      -3.52945    -3.39709    -3.32611    -0.20898     0.09017    -1.80339
  largest force 14.6 meV/Å
point 8
DAV:  14    -0.454984245895E+03   -0.13606E-08   -0.17612E-08  2240   0.761E-04
   1 F= -.45498425E+03 E0= -.45498425E+03  d E =-.180854E-21
  in kB      -3.54016    -3.40281    -3.31764    -0.22000     0.04907    -1.84329
  largest force 8.1 meV/Å
point 9
DAV:  14    -0.454984245136E+03   -0.56607E-08   -0.20875E-08  2240   0.680E-04
   1 F= -.45498425E+03 E0= -.45498425E+03  d E =-.480011E-21
  in kB      -3.48996    -3.41252    -3.34860    -0.20793     0.06408    -1.80337
  largest force 6.4 meV/Å
point 10
DAV:  14    -0.454984271803E+03    0.15694E-07   -0.15224E-08  2240   0.575E-04
   1 F= -.45498427E+03 E0= -.45498427E+03  d E =-.784012E-21
  in kB      -3.51746    -3.38987    -3.33235    -0.20351     0.05196    -1.81205
  largest force 1.6 meV/Å
point 11
DAV:  14    -0.454984271787E+03    0.30777E-08   -0.50981E-10  2216   0.115E-04
   1 F= -.45498427E+03 E0= -.45498427E+03  d E =-.989393E-21
  in kB      -3.51729    -3.38971    -3.33222    -0.20347     0.05200    -1.81203
  largest force 1.4 meV/Å
```

The last point's cell, positions and forces are:

```
  volume of cell :      736.78
      direct lattice vectors                 reciprocal lattice vectors
     7.582888100 -0.000912600  0.080250500     0.131774065  0.019900003  0.009846299
    -1.558133300 10.337091000 -0.039261400    -0.000528742  0.096853257  0.051062384
     0.046045600 -4.961426800  9.411129200    -0.001125868  0.000234362  0.106386236

 POSITION                                       TOTAL-FORCE (eV/Angst)
 -----------------------------------------------------------------------------------
      4.93740      7.79247      2.33305         0.000206      0.000016      0.000606
      6.23564     -0.05487      0.52902         0.000326     -0.000536     -0.000478
      0.53499      2.15940      8.40149         0.000028      0.000098     -0.000789
     -0.15747     -3.16458      8.73906         0.000819      0.000854      0.000682
      3.19070      8.25131      0.15944        -0.000271      0.000158      0.000372
      0.40716      4.95040      8.73922         0.000604     -0.000184     -0.000484
      2.77141      5.21567      7.42114         0.000669      0.000231      0.000700
      5.91946      2.91494      1.46105         0.000100     -0.000423      0.000643
      0.14534     -2.08032      5.36668        -0.000059      0.000046     -0.000082
     -0.24629      0.50747      9.12151        -0.000075      0.000072      0.000015
     -0.75440      3.17767      4.87053        -0.000188     -0.000017     -0.000101
      4.26075      1.51328      3.40592         0.000016     -0.000006     -0.000077
      3.57211      6.11340      5.93854        -0.000039     -0.000084     -0.000040
      2.37367      3.60768      0.75318         0.000015      0.000045      0.000085
      6.30007      2.64726      9.28485         0.000034     -0.000047      0.000062
      2.62170     -1.00650      3.24700        -0.000076     -0.000062     -0.000053
      2.12987      3.62641      6.59454         0.000063     -0.000023      0.000075
      0.29538      7.20607      3.87236        -0.000057     -0.000002     -0.000116
      5.25015      0.87955      7.95270        -0.000116     -0.000035      0.000043
      1.34116      5.60690      1.58362        -0.000022      0.000130      0.000118
      5.57541     -1.97460      6.56478         0.000007     -0.000028     -0.000040
      4.43633      2.97850      5.22451        -0.000036     -0.000079     -0.000050
      0.95585      4.92980      5.00218        -0.000111      0.000004     -0.000033
      4.06922      7.64125      4.14810        -0.000039      0.000005     -0.000089
      2.55541     -1.55493      5.58303         0.000018     -0.000050     -0.000188
      2.08825      0.46869      8.63392        -0.000122      0.000237      0.000223
      1.65455      2.70223      4.48604        -0.000087     -0.000054     -0.000023
      5.33227      3.60791      3.07781        -0.000085      0.000086     -0.000028
      5.13041      4.43960      0.50039        -0.000200     -0.000061     -0.000012
      4.04847      4.42279      8.40439        -0.000108      0.000022      0.000122
      3.86732      9.09538      1.67675         0.000044     -0.000077      0.000112
      3.01974     -4.02811      8.08243         0.000064      0.000007     -0.000004
      0.49574      0.34494      0.20199        -0.000097      0.000031      0.000010
      5.69928      1.73258      0.14773         0.000084     -0.000017     -0.000023
      1.40617      3.47045      9.34715        -0.000015     -0.000062      0.000186
      0.08191      3.59514      1.34455        -0.000056     -0.000034     -0.000043
      5.63127      6.55855      7.04886        -0.000093     -0.000044      0.000176
      0.35201     -1.50591      2.93828        -0.000081     -0.000002     -0.000080
      4.18421      6.64829      0.57765        -0.000265      0.000044      0.000054
      5.71229      0.89176      5.16240        -0.000024     -0.000094     -0.000083
     -0.10500      4.18533      7.02417        -0.000038      0.000023     -0.000047
      6.08191      6.25200      1.84470         0.000158      0.000094      0.000028
      0.80282     -1.59110      8.42845        -0.000004     -0.000036     -0.000007
      1.04124      0.06997      4.67061        -0.000070     -0.000017     -0.000017
      0.54428      1.89950      6.56549        -0.000091     -0.000066     -0.000085
      6.59363      1.59904      3.00245         0.000000     -0.000039      0.000044
      5.58840      5.90134      4.77674        -0.000037     -0.000009     -0.000113
      5.34941      4.27887      6.69675        -0.000214     -0.000024     -0.000101
      0.30100      6.71051      6.23539         0.000030      0.000050     -0.000085
      4.05438     -2.11306      8.58586        -0.000028      0.000076     -0.000045
      0.37481      7.67490      1.67977         0.000071      0.000065     -0.000050
      4.78289     -0.64568      3.68973        -0.000037      0.000131      0.000169
     -0.47552      5.02411      3.29127        -0.000168      0.000075     -0.000321
      7.05994     -0.14585      6.71156         0.000267     -0.000041     -0.000884
      5.60960      2.29760      4.19445        -0.000087     -0.000024      0.000017
      0.68754      3.37349      5.68202        -0.000042     -0.000113     -0.000022
      1.03076      4.54580      0.25027         0.000002      0.000032      0.000046
      4.87896      7.20946      5.61687        -0.000084     -0.000062     -0.000025
      1.36202     -1.53424      4.34330        -0.000068     -0.000011      0.000003
      5.71482      5.99303      0.13899         0.000050      0.000025      0.000098
      3.11430      1.02959      6.27413        -0.000051     -0.000021     -0.000007
      1.61716      1.34054      2.32393        -0.000071     -0.000038      0.000023
      3.16196      4.89966      3.48082        -0.000262     -0.000135      0.000010
 -----------------------------------------------------------------------------------
    total drift:                               -0.041426     -0.019143     -0.017486
```

Strain 5 reversed is ε₅ = −1.5%.

```
point 1
DAV:  10    -0.454954180125E+03    0.14911E-05   -0.20960E-05  5024   0.285E-02
   1 F= -.45495418E+03 E0= -.45495418E+03  d E =-.961009E-51
  in kB      -2.86148    -3.22794    -2.57913     0.08463    -0.02889    10.35488
  largest force 180.2 meV/Å
point 2
DAV:  13    -0.454981621282E+03    0.22634E-05   -0.20785E-06  2968   0.137E-02
   1 F= -.45498162E+03 E0= -.45498162E+03  d E =-.254610E-24
  in kB      -2.47035    -2.73000    -2.90829     0.21657    -0.04070     2.02669
  largest force 22.0 meV/Å
point 3
DAV:   8    -0.454982362111E+03    0.86868E-06   -0.28851E-05  5184   0.468E-02
   1 F= -.45498236E+03 E0= -.45498236E+03  d E =-.182544E-22
  in kB      -2.70613    -2.68905    -3.19307     0.30816     0.24217     1.61921
  largest force 26.0 meV/Å
point 4
DAV:   7    -0.454982810204E+03    0.20204E-06   -0.10680E-05  4208   0.275E-02
   1 F= -.45498281E+03 E0= -.45498281E+03  d E =-.606321E-22
  in kB      -2.71159    -2.62185    -3.22830     0.25748     0.24266     1.94279
  largest force 11.3 meV/Å
point 5
DAV:  14    -0.454974255006E+03    0.15392E-06   -0.11403E-06  2432   0.102E-02
   1 F= -.45497426E+03 E0= -.45497426E+03  d E =-.106413E-20
  in kB      -3.24305    -2.94699    -4.06611    -0.03474     0.21637     3.47979
  largest force 60.9 meV/Å
point 6
DAV:  14    -0.454982468065E+03    0.10003E-06   -0.95869E-07  2432   0.729E-03
   1 F= -.45498247E+03 E0= -.45498247E+03  d E =-.248364E-21
  in kB      -2.73283    -2.69841    -3.31224     0.22520     0.18920     2.28474
  largest force 25.3 meV/Å
point 7
DAV:  14    -0.454982911263E+03   -0.43292E-08   -0.41967E-08  2320   0.131E-03
   1 F= -.45498291E+03 E0= -.45498291E+03  d E =-.960624E-21
  in kB      -2.73293    -2.65337    -3.26675     0.26055     0.20923     2.04951
  largest force 4.0 meV/Å
point 8
DAV:  14    -0.454982874823E+03   -0.31236E-07   -0.40974E-08  2240   0.113E-03
   1 F= -.45498287E+03 E0= -.45498287E+03  d E =-.279057E-20
  in kB      -2.78948    -2.71327    -3.27676     0.23479     0.18437     2.08307
  largest force 9.4 meV/Å
point 9
DAV:  14    -0.454982897867E+03    0.18554E-08   -0.17432E-08  2240   0.617E-04
   1 F= -.45498290E+03 E0= -.45498290E+03  d E =-.352648E-20
  in kB      -2.77681    -2.66893    -3.24524     0.22181     0.21202     2.01718
  largest force 8.0 meV/Å
point 10
DAV:  14    -0.454982934247E+03   -0.18990E-08   -0.18982E-08  2240   0.720E-04
   1 F= -.45498293E+03 E0= -.45498293E+03  d E =-.484862E-20
  in kB      -2.75891    -2.63624    -3.22715     0.25842     0.23997     1.94373
  largest force 6.8 meV/Å
point 11
DAV:  14    -0.454982938900E+03    0.56098E-08   -0.19682E-08  2240   0.730E-04
   1 F= -.45498294E+03 E0= -.45498294E+03  d E =-.466947E-20
  in kB      -2.78470    -2.67273    -3.25590     0.24407     0.20319     1.99463
  largest force 6.3 meV/Å
point 12
DAV:  14    -0.454982924605E+03    0.31068E-07   -0.20912E-08  2240   0.632E-04
   1 F= -.45498292E+03 E0= -.45498292E+03  d E =-.494575E-20
  in kB      -2.76976    -2.67755    -3.24410     0.23355     0.21160     2.00062
  largest force 5.9 meV/Å
point 13
DAV:  14    -0.454982924561E+03   -0.40018E-09   -0.63098E-10  2208   0.134E-04
   1 F= -.45498292E+03 E0= -.45498292E+03  d E =-.507966E-20
  in kB      -2.76949    -2.67727    -3.24375     0.23357     0.21155     2.00063
  largest force 5.5 meV/Å
```

The last point's cell, positions and forces are:

```
  volume of cell :      736.78
      direct lattice vectors                 reciprocal lattice vectors
     7.582537300 -0.000912600 -0.033490100     0.131936595  0.019900004  0.011824128
    -1.557719700 10.337091000 -0.015892600     0.000237176  0.096853257  0.051060198
    -0.095124000 -4.961426800  9.411497200     0.000469887  0.000234363  0.106381317

 POSITION                                       TOTAL-FORCE (eV/Angst)
 -----------------------------------------------------------------------------------
      4.90720      7.77674      2.25072         0.000746      0.000532     -0.005432
      6.24889     -0.04197      0.44952        -0.000031      0.000494      0.000434
      0.42491      2.15477      8.41259         0.000686      0.000119      0.000183
      7.28024     -3.18655      8.69737        -0.000339      0.000730     -0.000346
      3.19760      8.27274      0.07920         0.000591     -0.000894      0.000519
      0.30412      4.96049      8.73957         0.000043     -0.000842      0.000841
      2.67511      5.25824      7.36350         0.000689      0.000202      0.000227
      5.92020      2.93748      1.35842        -0.000554      0.000652      0.000169
      0.04703     -2.09766      5.35575         0.000665     -0.000139     -0.000150
     -0.37759      0.50831      9.11456        -0.000056     -0.000165     -0.000241
     -0.84108      3.18169      4.87541         0.000069     -0.000413     -0.000072
      4.18894      1.50604      3.29850        -0.000157     -0.000212     -0.000126
      3.47026      6.10378      5.84739        -0.000249     -0.000061     -0.000364
      2.36929      3.61665      0.78859        -0.000152      0.000460      0.000865
      6.18240      2.65586      9.13130         0.000160     -0.000285      0.000025
      2.57582     -1.00339      3.30237        -0.000487     -0.000141      0.000425
      2.04500      3.62029      6.59454         0.000296      0.000275      0.000290
      0.22250      7.20191      3.89930        -0.000641      0.000217      0.000187
      5.12667      0.87639      7.82837        -0.000016      0.000088     -0.000240
      1.35947      5.65414      1.55566         0.000417     -0.000236     -0.000489
      5.47947     -1.98233      6.43426        -0.000092      0.000111     -0.000088
      4.35053      2.97151      5.11848         0.000202     -0.000582     -0.000186
      0.88495      4.91638      4.99080        -0.000077     -0.000303      0.000000
      3.98099      7.61681      4.04297         0.000304     -0.000050     -0.001083
      2.44416     -1.58341      5.63083         0.000399     -0.000399     -0.000059
      1.95541      0.43026      8.61006        -0.000460     -0.000456      0.000974
      1.56345      2.67983      4.49458        -0.000455      0.000023      0.000488
      5.25439      3.60229      2.96362        -0.000214     -0.000248     -0.000215
      5.13611      4.46421      0.39321        -0.000041      0.000101     -0.000694
      3.93783      4.44729      8.34375         0.000260      0.000042      0.000074
      3.85713      9.10317      1.60421        -0.000236      0.000134      0.000073
      2.91292     -4.02412      8.04330        -0.000123     -0.000034     -0.000113
      0.51715      0.33431      0.19322        -0.000098     -0.000564      0.000251
      5.71259      1.74793      0.04765        -0.000009      0.000155      0.000354
      1.27384      3.47544      9.35370        -0.000141      0.000222     -0.000080
      0.07905      3.64330      1.39469         0.000042      0.000374     -0.000286
      5.52631      6.54248      6.95342        -0.000134      0.000100      0.000431
      0.30970     -1.49678      2.93659        -0.000440      0.000006     -0.000043
      4.20339      6.67832      0.43971         0.000527     -0.000168     -0.000448
      5.64029      0.89420      5.05790         0.000221     -0.000212     -0.000074
     -0.18950      4.20421      7.01496         0.000200      0.000131     -0.000374
      6.09655      6.28744      1.71484         0.000240      0.000007      0.000002
      0.65174     -1.61437      8.47636         0.000493      0.000981      0.000862
      0.95799      0.05753      4.69460         0.000170     -0.000299      0.000380
      0.44538      1.90501      6.57718         0.000128     -0.000059      0.000126
      6.52478      1.59976      2.89622        -0.000060      0.000225      0.000133
      5.49322      5.88372      4.68475         0.000153     -0.000092      0.000547
      5.24679      4.23291      6.64818         0.000250      0.000203      0.000033
      0.17431      6.66306      6.23190         0.000130      0.000244      0.000061
      3.88032     -2.08479      8.54316        -0.002157     -0.000497      0.000058
      0.38276      7.71754      1.70715         0.000063     -0.000047      0.001030
      4.76210     -0.64544      3.58981        -0.000067      0.000392      0.000218
     -0.56374      5.03260      3.30717         0.000097     -0.000117      0.000803
      6.97432     -0.16221      6.61568        -0.000161      0.000235      0.000009
      5.53018      2.29594      4.08635        -0.000011      0.000188     -0.000019
      0.60110      3.36989      5.68451         0.000057      0.000110     -0.000108
      1.03419      4.55352      0.26282         0.000152      0.000154     -0.000243
      4.77886      7.19532      5.52046        -0.000113     -0.000143      0.000298
      1.28625     -1.54501      4.36412        -0.000342      0.000025     -0.000008
      5.73002      6.01092      0.01312        -0.000204     -0.000317      0.000225
      3.01961      1.02446      6.22377        -0.000102     -0.000038     -0.000019
      1.55961      1.33238      2.33676         0.000060      0.000017      0.000094
      3.07447      4.85044      3.45249        -0.000089      0.000064     -0.000087
 -----------------------------------------------------------------------------------
    total drift:                                0.024332     -0.007349     -0.001906
```

Strain 6 is ε₆ = 1.5%.

```
point 1
DAV:  10    -0.454955695195E+03   -0.28806E-05   -0.29135E-05  5096   0.318E-02
   1 F= -.45495570E+03 E0= -.45495570E+03  d E =-.184014E-34
  in kB      -3.00127    -3.37275    -2.81086   -10.02610     0.10937    -0.06000
  largest force 155.2 meV/Å
point 2
DAV:  11    -0.454981177807E+03    0.74615E-06   -0.24640E-05  5224   0.279E-02
   1 F= -.45498118E+03 E0= -.45498118E+03  d E =-.145990E-29
  in kB      -3.61214    -3.30925    -3.22150    -2.28726    -0.26190    -0.17736
  largest force 22.8 meV/Å
point 3
DAV:   7    -0.454981809253E+03    0.17543E-05   -0.30603E-05  5640   0.492E-02
   1 F= -.45498181E+03 E0= -.45498181E+03  d E =-.104634E-25
  in kB      -3.78577    -3.33941    -3.19811    -2.08907    -0.25164    -0.27672
  largest force 18.9 meV/Å
point 4
DAV:  10    -0.454976899824E+03    0.18856E-05   -0.48958E-06  3176   0.220E-02
   1 F= -.45497690E+03 E0= -.45497690E+03  d E =-.219122E-24
  in kB      -3.88367    -3.34666    -3.25604    -2.20228    -0.16985    -0.25732
  largest force 38.8 meV/Å
point 5
DAV:  14    -0.454981771280E+03   -0.15214E-07   -0.30918E-07  2432   0.393E-03
   1 F= -.45498177E+03 E0= -.45498177E+03  d E =-.148827E-23
  in kB      -3.78762    -3.25694    -3.21466    -2.32282    -0.22453    -0.20936
  largest force 12.0 meV/Å
point 6
DAV:  14    -0.454982025142E+03   -0.25291E-07   -0.42780E-08  2240   0.150E-03
   1 F= -.45498203E+03 E0= -.45498203E+03  d E =-.517795E-24
  in kB      -3.75646    -3.25300    -3.26955    -2.40209    -0.26665    -0.20451
  largest force 13.2 meV/Å
point 7
DAV:  14    -0.454982006225E+03   -0.24356E-06   -0.29053E-07  2400   0.412E-03
   1 F= -.45498201E+03 E0= -.45498201E+03  d E =-.438693E-23
  in kB      -3.69624    -3.29998    -3.28899    -2.38868    -0.28676    -0.16869
  largest force 19.4 meV/Å
point 8
DAV:  14    -0.454982117398E+03    0.84183E-08   -0.40314E-08  2240   0.142E-03
   1 F= -.45498212E+03 E0= -.45498212E+03  d E =-.341023E-23
  in kB      -3.67758    -3.27414    -3.19561    -2.32870    -0.25980    -0.23435
  largest force 6.2 meV/Å
point 9
DAV:  14    -0.454982127162E+03   -0.32946E-07   -0.37300E-08  2240   0.136E-03
   1 F= -.45498213E+03 E0= -.45498213E+03  d E =-.199671E-23
  in kB      -3.76310    -3.21583    -3.18434    -2.35683    -0.25815    -0.22478
  largest force 7.9 meV/Å
point 10
DAV:  14    -0.454982201726E+03   -0.91677E-09   -0.18697E-08  2240   0.705E-04
   1 F= -.45498220E+03 E0= -.45498220E+03  d E =-.311164E-23
  in kB      -3.71428    -3.24544    -3.19272    -2.35430    -0.27260    -0.21401
  largest force 4.2 meV/Å
point 11
DAV:  14    -0.454982201732E+03   -0.39290E-09   -0.51901E-10  2240   0.127E-04
   1 F= -.45498220E+03 E0= -.45498220E+03  d E =-.319443E-23
  in kB      -3.71421    -3.24540    -3.19259    -2.35426    -0.27262    -0.21399
  largest force 4.2 meV/Å
```

The last point's cell, positions and forces are:

```
  volume of cell :      736.78
      direct lattice vectors                 reciprocal lattice vectors
     7.582705900  0.055957700  0.023380200     0.131706071  0.018912207  0.010834604
    -1.480398300 10.325406600 -0.027577000    -0.000872223  0.096859798  0.051058418
    -0.061749900 -4.961610800  9.411313200    -0.000329749  0.000236835  0.106377793

 POSITION                                       TOTAL-FORCE (eV/Angst)
 -----------------------------------------------------------------------------------
      4.98216      7.82941      2.29124         0.000148      0.000286     -0.000515
      6.24938     -0.00155      0.48015        -0.000652     -0.000561     -0.000083
      0.48355      2.16612      8.41096         0.001766      0.000562      0.003733
      7.31975     -3.12774      8.75674         0.000099     -0.000743      0.001100
      3.25712      8.30810      0.11475        -0.000067     -0.000539      0.000219
      0.40720      4.95722      8.73879         0.001559      0.000878     -0.000115
      2.75893      5.25668      7.36408        -0.000558     -0.000682      0.000145
      5.94773      2.98379      1.40742        -0.001050      0.000703     -0.000347
      0.07270     -2.08894      5.35979        -0.000427      0.000073      0.000008
     -0.29615      0.50413      9.11176         0.000062      0.000639     -0.000061
     -0.77529      3.16813      4.88371         0.000020      0.000043     -0.000055
      4.24562      1.56627      3.34332        -0.000185      0.000062     -0.000433
      3.56178      6.15928      5.88657         0.000002     -0.000145      0.000175
      2.40250      3.59067      0.79258         0.000041     -0.000148      0.000203
      6.25913      2.70555      9.22011         0.000164      0.000184      0.000003
      2.58588     -1.00010      3.28013         0.000168      0.000111     -0.000422
      2.11561      3.62720      6.59830        -0.000019     -0.000098      0.000007
      0.31678      7.19614      3.88500         0.000054      0.000062     -0.000321
      5.21206      0.94783      7.87982         0.000037     -0.000156     -0.000146
      1.39802      5.62596      1.56460         0.000016      0.000560      0.000079
      5.50057     -1.91520      6.49412        -0.000082      0.000122     -0.000180
      4.41372      3.01973      5.17152        -0.000003     -0.000017     -0.000222
      0.93981      4.91988      5.00681        -0.000193     -0.000075     -0.000317
      4.07796      7.67949      4.09055         0.000011     -0.000114     -0.000121
      2.47493     -1.56756      5.61290         0.000052      0.000049      0.000113
      2.04420      0.40560      8.62036         0.000404      0.000292     -0.000499
      1.63356      2.68999      4.49589         0.000005     -0.000071      0.000087
      5.32274      3.66018      3.02433        -0.000181      0.000099     -0.000168
      5.17936      4.50138      0.42440        -0.000210     -0.000116     -0.000088
      4.02354      4.47683      8.36549         0.000003     -0.000260      0.000151
      3.93149      9.14667      1.63130        -0.000195     -0.000161     -0.000095
      2.93306     -4.00908      8.06400         0.000098     -0.000015      0.000017
      0.51279      0.33540      0.19806        -0.000062     -0.000131     -0.000089
      5.71809      1.79037      0.10459         0.000220      0.000082     -0.000182
      1.36582      3.46761      9.35525         0.000006     -0.000400     -0.000107
      0.10921      3.62440      1.37934        -0.000157     -0.000045      0.000294
      5.61836      6.59755      6.99939         0.000165      0.000073      0.000403
      0.31432     -1.49781      2.93788        -0.000175      0.000223     -0.000345
      4.24291      6.71000      0.49846        -0.000104     -0.000105     -0.000242
      5.69060      0.93741      5.10223         0.000084      0.000096     -0.000263
     -0.11948      4.18475      7.03089         0.000263     -0.000157      0.000144
      6.13471      6.31017      1.77621         0.000004     -0.000187     -0.000036
      0.72161     -1.62645      8.46840        -0.000278     -0.000599     -0.000141
      0.98383      0.06650      4.68447        -0.000276      0.000192     -0.000149
      0.52801      1.89747      6.57920         0.000143     -0.000043      0.000229
      6.58358      1.65480      2.95000         0.000054      0.000282     -0.000205
      5.58478      5.94017      4.73031         0.000079      0.000059     -0.000142
      5.33087      4.30374      6.66458        -0.000277      0.000010      0.000477
      0.27262      6.69133      6.24508        -0.000110     -0.000090     -0.000131
      3.93232     -2.07284      8.57623         0.000263      0.000443      0.000004
      0.42831      7.69149      1.69073        -0.000158     -0.000166      0.000385
      4.75873     -0.58886      3.62537        -0.000310     -0.000868     -0.000092
     -0.48255      5.01693      3.29979        -0.000514      0.000234     -0.000813
      7.02325     -0.09823      6.66580         0.000216      0.000084     -0.000060
      5.59280      2.34656      4.14054         0.000056      0.000103     -0.000126
      0.66911      3.36629      5.69045        -0.000115      0.000072     -0.000078
      1.07445      4.53656      0.26057         0.000035     -0.000148     -0.000043
      4.87620      7.25286      5.56468         0.000366      0.000315      0.000047
      1.30526     -1.53649      4.35579        -0.000025     -0.000044     -0.000199
      5.77322      6.05288      0.06991        -0.000002     -0.000090     -0.000073
      3.09197      1.03710      6.24850        -0.000062     -0.000051     -0.000060
      1.60238      1.34201      2.32922        -0.000189      0.000084     -0.000144
      3.14045      4.90606      3.48247        -0.000032     -0.000055     -0.000115
 -----------------------------------------------------------------------------------
    total drift:                               -0.026899     -0.001149     -0.049151
```

Strain 6 reversed is ε₆ = −1.5%.

```
point 1
DAV:  11    -0.454956481130E+03   -0.20174E-05   -0.21695E-06  3392   0.137E-02
   1 F= -.45495648E+03 E0= -.45495648E+03  d E =-.176822E-41
  in kB      -2.79856    -2.72124    -3.25130     9.89195    -0.10760     0.28709
  largest force 155.6 meV/Å
point 2
DAV:  11    -0.454980863885E+03    0.17183E-05   -0.25940E-05  5432   0.261E-02
   1 F= -.45498086E+03 E0= -.45498086E+03  d E =-.224946E-31
  in kB      -2.48146    -3.01597    -3.26953     2.17472     0.36007     0.50970
  largest force 23.1 meV/Å
point 3
DAV:   8    -0.454981462177E+03    0.30044E-05   -0.17448E-05  4880   0.252E-02
   1 F= -.45498146E+03 E0= -.45498146E+03  d E =-.177029E-27
  in kB      -2.59159    -3.08544    -3.24299     2.21124     0.24293     0.33957
  largest force 20.1 meV/Å
point 4
DAV:   7    -0.454981615598E+03    0.19269E-05   -0.30448E-05  5624   0.553E-02
   1 F= -.45498162E+03 E0= -.45498162E+03  d E =-.124108E-21
  in kB      -2.69082    -3.05928    -3.45565     2.48827     0.28992     0.44914
  largest force 15.7 meV/Å
point 5
DAV:  14    -0.454981558407E+03   -0.19132E-06   -0.10712E-07  2400   0.250E-03
   1 F= -.45498156E+03 E0= -.45498156E+03  d E =-.206366E-20
  in kB      -2.67088    -3.04207    -3.43326     2.68433     0.35155     0.36668
  largest force 15.1 meV/Å
point 6
DAV:  14    -0.454981804280E+03    0.64028E-08   -0.12107E-07  2264   0.130E-03
   1 F= -.45498180E+03 E0= -.45498180E+03  d E =-.648368E-21
  in kB      -2.53397    -3.00448    -3.28720     2.60688     0.34989     0.35347
  largest force 8.6 meV/Å
point 7
DAV:  14    -0.454981831733E+03   -0.89349E-07   -0.65301E-08  2256   0.144E-03
   1 F= -.45498183E+03 E0= -.45498183E+03  d E =-.542278E-21
  in kB      -2.58119    -2.98538    -3.26801     2.39323     0.27672     0.40439
  largest force 10.9 meV/Å
point 8
DAV:  14    -0.454981940570E+03    0.11714E-07   -0.27559E-08  2240   0.874E-04
   1 F= -.45498194E+03 E0= -.45498194E+03  d E =-.610273E-21
  in kB      -2.56482    -2.98387    -3.27905     2.46974     0.30825     0.38266
  largest force 4.3 meV/Å
point 9
DAV:  14    -0.454981948839E+03   -0.15774E-07   -0.18098E-08  2240   0.753E-04
   1 F= -.45498195E+03 E0= -.45498195E+03  d E =-.118901E-20
  in kB      -2.58365    -3.02605    -3.30186     2.52346     0.32471     0.39616
  largest force 5.2 meV/Å
point 10
DAV:  14    -0.454981948915E+03   -0.89494E-09   -0.33173E-10  2240   0.102E-04
   1 F= -.45498195E+03 E0= -.45498195E+03  d E =-.120795E-20
  in kB      -2.58378    -3.02617    -3.30194     2.52353     0.32472     0.39618
  largest force 5.0 meV/Å
```

The last point's cell, positions and forces are:

```
  volume of cell :      736.78
      direct lattice vectors                 reciprocal lattice vectors
     7.582719500 -0.057782900  0.023380200     0.132004589  0.020890038  0.010834604
    -1.635454700 10.348775400 -0.027577000     0.000580657  0.096857612  0.051058419
     0.012671500 -4.961242800  9.411313200    -0.000326233  0.000231915  0.106377793

 POSITION                                       TOTAL-FORCE (eV/Angst)
 -----------------------------------------------------------------------------------
      4.86232      7.73710      2.28815         0.002134      0.003957     -0.002300
      6.24760     -0.10549      0.48680        -0.000138     -0.000004     -0.003640
      0.44875      2.17493      8.39688        -0.001218      0.003111      0.002143
     -0.20441     -3.16596      8.73021        -0.000607      0.000440      0.001936
      3.13240      8.21287      0.12309         0.001510      0.000112     -0.000511
      0.31744      4.96065      8.74170        -0.001341      0.001767      0.001633
      2.69100      5.21567      7.42120         0.001480      0.001774     -0.002292
      5.90248      2.86128      1.41045        -0.000684      0.000862     -0.000297
      0.11855     -2.08658      5.36260         0.000863     -0.000954      0.000669
     -0.32086      0.52223      9.12735         0.000589     -0.000281      0.000093
     -0.82401      3.19001      4.86669        -0.000470     -0.000535      0.001116
      4.20458      1.45332      3.35566        -0.000005     -0.000728     -0.000442
      3.48231      6.05635      5.89889        -0.000332     -0.000205     -0.000988
      2.33888      3.63001      0.75666        -0.000789      0.000331      0.000181
      6.22033      2.60276      9.21424         0.001047     -0.001076     -0.000471
      2.60657     -1.01378      3.25953        -0.000086      0.000538      0.000156
      2.05717      3.61653      6.59346         0.000092      0.000434     -0.000146
      0.19732      7.21030      3.88468        -0.000801      0.000366      0.000075
      5.17109      0.81711      7.90476         0.000026     -0.000684      0.000110
      1.31096      5.63970      1.57599         0.000028     -0.000037      0.000090
      5.55330     -2.04338      6.50771         0.000691     -0.001057     -0.000364
      4.36869      2.92995      5.16666        -0.000352     -0.000920     -0.000450
      0.89431      4.92751      4.99754         0.000669     -0.000248      0.000087
      3.97009      7.58083      4.10108         0.000604     -0.000585     -0.000055
      2.52577     -1.57037      5.59429         0.000023     -0.000133      0.000007
      2.00906      0.48199      8.62434         0.000768      0.000666     -0.000159
      1.58113      2.69554      4.48413        -0.000605      0.000090      0.000333
      5.26609      3.54908      3.01502         0.000426     -0.000571      0.000496
      5.09656      4.39744      0.46313        -0.000510     -0.000643      0.001056
      3.96813      4.38389      8.37477         0.000041     -0.000521     -0.000270
      3.79674      9.05207      1.64450         0.000071     -0.000133      0.000315
      3.00632     -4.04050      8.05949         0.001334      0.000056     -0.000057
      0.50730      0.34945      0.19054         0.000154     -0.000537      0.000264
      5.69334      1.68217      0.09097        -0.000261     -0.000482      0.000130
      1.31618      3.48168      9.34638         0.000882      0.000134      0.000467
      0.05229      3.62430      1.36692        -0.000250     -0.000672     -0.000258
      5.54110      6.50391      7.00018        -0.001819      0.000084      0.000251
      0.34185     -1.50693      2.93560         0.000384     -0.000287      0.000556
      4.14537      6.60959      0.52548         0.000121     -0.000427      0.000481
      5.65686      0.84673      5.11608        -0.000680     -0.000062      0.000154
     -0.17810      4.19191      7.01933         0.000237     -0.000496      0.000030
      6.04288      6.22036      1.78944         0.000113      0.000252      0.000505
      0.72643     -1.57823      8.44371        -0.000230     -0.000221      0.000163
      1.01713      0.06124      4.67560         0.000580     -0.000798      0.000139
      0.46291      1.90080      6.56142        -0.000522     -0.000174     -0.000224
      6.53764      1.54455      2.95024        -0.000253      0.000234      0.000517
      5.49605      5.84691      4.72884        -0.000430      0.000151      0.000307
      5.26379      4.22161      6.66187         0.000665      0.000594     -0.002015
      0.20163      6.69022      6.22878        -0.000344     -0.000104      0.000201
      4.00021     -2.12167      8.56549        -0.000446     -0.000511      0.000035
      0.31935      7.69857      1.68813        -0.000427      0.001103      0.000168
      4.77633     -0.70394      3.64674        -0.000269     -0.001335     -0.000576
     -0.55297      5.03622      3.30204        -0.000032      0.000046      0.000087
      7.00595     -0.21056      6.66326        -0.000094      0.000003      0.000150
      5.54530      2.24593      4.13892        -0.000327     -0.000542     -0.000001
      0.61706      3.37427      5.67937         0.000055     -0.000154     -0.000029
      0.99392      4.56678      0.25584        -0.000900     -0.000139      0.000246
      4.78071      7.15397      5.57097        -0.000835     -0.000541      0.000209
      1.34111     -1.54329      4.34764         0.000235      0.000140     -0.000390
      5.67454      5.95031      0.08778        -0.000160      0.000051      0.000064
      3.04396      1.01650      6.25843         0.000098      0.000024      0.000215
      1.57555      1.33181      2.33198        -0.000178     -0.000089      0.000186
      3.09410      4.84149      3.45289         0.000476     -0.000431     -0.000088
 -----------------------------------------------------------------------------------
    total drift:                               -0.013323      0.016805     -0.028541
```

### From the stresses to their changes

With a finite basis, VASP's normal stresses carry an offset, which its energies don't, and which falls as one over the volume. It can be read from any strain that changes the volume, provided that both its cells settled and stayed in the same state. Between the two signs, Simpson's rule gives the work per volume as (σ₊ + 4σ₀ + σ₋)·ε/3, and the excess of that over the rise in energy per volume, divided by the change in relative volume, is the offset.

| strain | work (MPa) | rise in energy (MPa) | change in relative volume | offset (GPa) |
| --- | --- | --- | --- | --- |
| 1 | 6.12 | -0.63 | 0.020 | 0.338 |
| 2 | 6.29 | -0.55 | 0.020 | 0.342 |
| 3 | 6.25 | -0.15 | 0.020 | 0.320 |

Their median, 0.338 GPa, times the unstrained volume over the cell's own, is taken off every normal stress from here on. The values span 0.022 GPa. That leaves the unstrained cell with a stress of -0.026 -0.005 -0.021 -0.001 -0.013 0.008 GPa.

Strain 1. Less the offset, the relaxed stress is 0.526 0.241 0.232 -0.009 0.017 0.031 GPa, and the opposite strain's -0.613 -0.314 -0.274 0.000 -0.030 -0.049. Half their difference is 0.570 0.278 0.253 -0.004 0.023 0.040 GPa. From the first points, with the atoms clamped, it is 1.948 0.561 0.590 0.010 -0.006 0.009 GPa. The atoms relaxed away from where the strain put them. Taking half the difference between the two signs, the root mean square and the largest shift of each element are, in mÅ: Li 21.2 and 37.6; O 9.8 and 16.2; F 19.3 and 51.3; Na 20.3 and 30.3; Si 10.4 and 14.3; K 22.5 and 30.6.

Strain 2. Less the offset, the relaxed stress is 0.248 0.626 0.258 0.017 0.034 -0.006 GPa, and the opposite strain's -0.313 -0.747 -0.295 -0.041 -0.034 -0.013. Half their difference is 0.280 0.687 0.276 0.029 0.034 0.003 GPa. From the first points, with the atoms clamped, it is 0.555 1.878 0.586 -0.007 -0.007 0.024 GPa. The atoms relaxed away from where the strain put them. Taking half the difference between the two signs, the root mean square and the largest shift of each element are, in mÅ: Li 18.8 and 26.8; O 9.1 and 10.2; F 18.4 and 36.7; Na 23.4 and 34.0; Si 8.7 and 16.4; K 11.5 and 18.5.

Strain 3. Less the offset, the relaxed stress is 0.203 0.235 0.700 -0.030 0.002 -0.009 GPa, and the opposite strain's -0.282 -0.308 -0.767 0.034 -0.006 -0.001. Half their difference is 0.242 0.271 0.734 -0.032 0.004 -0.004 GPa. From the first points, with the atoms clamped, it is 0.595 0.596 1.814 0.033 0.017 -0.012 GPa. The atoms relaxed away from where the strain put them. Taking half the difference between the two signs, the root mean square and the largest shift of each element are, in mÅ: Li 16.4 and 21.2; O 14.7 and 15.9; F 16.4 and 36.8; Na 21.3 and 41.6; Si 8.7 and 11.3; K 18.5 and 22.9.

Strain 4. Less the offset, the relaxed stress is -0.033 0.015 -0.054 0.285 -0.010 0.026 GPa, and the opposite strain's -0.021 -0.078 0.015 -0.308 -0.020 -0.035. Half their difference is -0.006 0.047 -0.035 0.297 0.005 0.031 GPa. From the first points, with the atoms clamped, it is 0.017 -0.009 0.052 0.983 -0.004 -0.011 GPa. The atoms relaxed away from where the strain put them. Taking half the difference between the two signs, the root mean square and the largest shift of each element are, in mÅ: Li 15.1 and 23.3; O 15.9 and 20.6; F 17.2 and 30.9; Na 22.3 and 38.3; Si 13.6 and 17.5; K 19.3 and 22.6.

Strain 5. Less the offset, the relaxed stress is 0.014 0.001 -0.005 -0.005 0.181 0.020 GPa, and the opposite strain's -0.061 -0.070 -0.013 -0.021 -0.200 -0.023. Half their difference is 0.037 0.036 0.004 0.008 0.191 0.022 GPa. From the first points, with the atoms clamped, it is -0.006 -0.008 0.028 -0.005 1.021 0.017 GPa. The atoms relaxed away from where the strain put them. Taking half the difference between the two signs, the root mean square and the largest shift of each element are, in mÅ: Li 16.3 and 24.0; O 9.7 and 13.3; F 24.4 and 47.2; Na 25.2 and 31.6; Si 17.2 and 23.4; K 22.3 and 31.7.

Strain 6. Less the offset, the relaxed stress is 0.034 -0.013 -0.019 0.027 0.021 0.235 GPa, and the opposite strain's -0.079 -0.035 -0.008 -0.032 -0.040 -0.252. Half their difference is 0.057 0.011 -0.005 0.030 0.031 0.244 GPa. From the first points, with the atoms clamped, it is 0.010 0.033 -0.022 -0.011 0.017 0.996 GPa. The atoms relaxed away from where the strain put them. Taking half the difference between the two signs, the root mean square and the largest shift of each element are, in mÅ: Li 16.3 and 29.0; O 10.6 and 13.4; F 21.1 and 55.2; Na 14.6 and 24.6; Si 14.6 and 23.8; K 18.1 and 21.8.

### Checks

The energies give a second estimate of each strain's stiffness, ε·Cε/|ε|², which owes nothing to the stresses. It can be much noisier, since the number of plane waves changes in steps with the cell, and so is only a check against gross errors. The sag is the work done on a cell, by the trapezoid rule, less its rise in energy, as a mean over the two signs. It is near zero if the response is linear, and large if the atoms or electrons fell into another state.

| strain | stiffness from the stresses (GPa) | from the energies (GPa) | mean sag (meV/atom) | largest shift of an atom (mÅ) | largest stress that the fit misses (GPa) |
| --- | --- | --- | --- | --- | --- |
| 1 | 57.0 | 58.1 | -0.004 | 54.3 | 0.005 |
| 2 | 68.7 | 67.6 | 0.004 | 48.0 | 0.007 |
| 3 | 73.4 | 74.5 | -0.004 | 42.9 | 0.006 |
| 4 | 19.8 | 20.4 | -0.005 | 46.7 | 0.004 |
| 5 | 12.7 | 12.9 | -0.001 | 55.5 | 0.005 |
| 6 | 16.3 | 15.8 | 0.004 | 63.1 | 0.004 |

To test the k-mesh, strain 1's relaxed cells were calculated again on a 3×3×3 mesh, without relaxing further. Less the offset, the stress came out, in GPa, as:

```
strain 1          0.5264 0.2411 0.2322 -0.0084 0.0170 0.0309
strain 1 reversed -0.6131 -0.3144 -0.2739 0.0001 -0.0298 -0.0487
```

Divided by the strain's smallest component, 1%, the change in half their difference moves a constant by at most 0.02 GPa.

To test the strain's size, strain 6 was repeated at half of it.

For ε₆ = 0.75%, the points were:

```
point 1
DAV:  10    -0.454981547890E+03   -0.29667E-05   -0.29507E-05  5144   0.328E-02
   1 F= -.45498155E+03 E0= -.45498155E+03  d E =-.507037E-40
  in kB      -3.08578    -3.38454    -2.98596    -5.05625     0.06354     0.03783
  largest force 76.7 meV/Å
point 2
DAV:  10    -0.454987686718E+03    0.79431E-06   -0.14049E-05  4088   0.249E-02
   1 F= -.45498769E+03 E0= -.45498769E+03  d E =-.180898E-30
  in kB      -3.31599    -3.27795    -3.12464    -1.20674    -0.12887    -0.00440
  largest force 14.8 meV/Å
point 3
DAV:   7    -0.454987859726E+03    0.14647E-06   -0.12548E-05  4152   0.335E-02
   1 F= -.45498786E+03 E0= -.45498786E+03  d E =-.902302E-27
  in kB      -3.56872    -3.36062    -3.26567    -1.15643    -0.13079    -0.02941
  largest force 21.1 meV/Å
point 4
DAV:  10    -0.454982495742E+03   -0.54947E-06   -0.29410E-06  2864   0.150E-02
   1 F= -.45498250E+03 E0= -.45498250E+03  d E =-.151399E-22
  in kB      -3.76350    -3.55408    -3.62687    -1.24876    -0.09298     0.00166
  largest force 49.6 meV/Å
point 5
DAV:  14    -0.454987777735E+03   -0.45366E-06   -0.27872E-07  2448   0.385E-03
   1 F= -.45498778E+03 E0= -.45498778E+03  d E =-.377940E-22
  in kB      -3.45251    -3.37060    -3.29188    -1.29237    -0.09351    -0.01643
  largest force 11.1 meV/Å
point 6
DAV:  14    -0.454987956875E+03   -0.16436E-07   -0.28272E-08  2240   0.113E-03
   1 F= -.45498796E+03 E0= -.45498796E+03  d E =-.222490E-21
  in kB      -3.47782    -3.33065    -3.30926    -1.26915    -0.12248    -0.02539
  largest force 7.6 meV/Å
point 7
DAV:  14    -0.454988008909E+03    0.80981E-08   -0.24101E-08  2240   0.107E-03
   1 F= -.45498801E+03 E0= -.45498801E+03  d E =-.292056E-21
  in kB      -3.46928    -3.27374    -3.27771    -1.18922    -0.11432    -0.02009
  largest force 13.5 meV/Å
point 8
DAV:  14    -0.454988006863E+03    0.11154E-07   -0.24177E-08  2240   0.753E-04
   1 F= -.45498801E+03 E0= -.45498801E+03  d E =-.110063E-21
  in kB      -3.46581    -3.29122    -3.25618    -1.17188    -0.13288    -0.07375
  largest force 10.7 meV/Å
point 9
DAV:  14    -0.454988044958E+03   -0.16713E-07   -0.25768E-08  2240   0.889E-04
   1 F= -.45498804E+03 E0= -.45498804E+03  d E =-.174716E-21
  in kB      -3.47573    -3.29090    -3.27594    -1.18245    -0.12266    -0.05798
  largest force 6.6 meV/Å
point 10
DAV:  14    -0.454988057101E+03    0.91604E-08   -0.16718E-08  2240   0.634E-04
   1 F= -.45498806E+03 E0= -.45498806E+03  d E =-.223863E-21
  in kB      -3.47244    -3.28331    -3.26446    -1.19484    -0.12185    -0.05950
  largest force 3.5 meV/Å
point 11
DAV:  14    -0.454988057084E+03   -0.12296E-08   -0.46418E-10  2192   0.115E-04
   1 F= -.45498806E+03 E0= -.45498806E+03  d E =-.237037E-21
  in kB      -3.47240    -3.28317    -3.26436    -1.19482    -0.12188    -0.05948
  largest force 3.1 meV/Å
```

For ε₆ = −0.75%, the points were:

```
point 1
DAV:  10    -0.454982091301E+03   -0.16613E-05   -0.24007E-05  5064   0.301E-02
   1 F= -.45498209E+03 E0= -.45498209E+03  d E =-.398980E-44
  in kB      -2.93458    -3.00802    -3.15413     4.90661    -0.04458     0.21189
  largest force 76.0 meV/Å
point 2
DAV:  10    -0.454987952391E+03    0.12678E-05   -0.14537E-05  4744   0.240E-02
   1 F= -.45498795E+03 E0= -.45498795E+03  d E =-.143187E-29
  in kB      -2.81793    -3.12097    -3.10961     1.06807     0.20696     0.28608
  largest force 16.3 meV/Å
point 3
DAV:   8    -0.454987766524E+03   -0.63650E-06   -0.23593E-05  5360   0.286E-02
   1 F= -.45498777E+03 E0= -.45498777E+03  d E =-.658594E-27
  in kB      -2.67963    -3.08927    -3.18610     1.08897     0.19622     0.18499
  largest force 16.6 meV/Å
point 4
DAV:   7    -0.454988244000E+03   -0.18248E-06   -0.70680E-06  3408   0.215E-02
   1 F= -.45498824E+03 E0= -.45498824E+03  d E =-.188694E-25
  in kB      -2.82037    -3.07482    -3.13769     1.36241     0.18262     0.13390
  largest force 11.2 meV/Å
point 5
DAV:  14    -0.454981117660E+03   -0.55829E-06   -0.18591E-06  2584   0.644E-03
   1 F= -.45498112E+03 E0= -.45498112E+03  d E =-.307526E-22
  in kB      -3.47294    -3.32710    -3.34584     2.23947     0.20867    -0.07667
  largest force 60.3 meV/Å
point 6
DAV:  14    -0.454988050253E+03   -0.68735E-06   -0.60436E-07  2496   0.427E-03
   1 F= -.45498805E+03 E0= -.45498805E+03  d E =-.242945E-22
  in kB      -2.86933    -3.12480    -3.11403     1.41107     0.22602     0.16802
  largest force 18.2 meV/Å
point 7
DAV:  14    -0.454988347574E+03    0.10696E-08   -0.77129E-08  2256   0.178E-03
   1 F= -.45498835E+03 E0= -.45498835E+03  d E =-.732388E-22
  in kB      -2.78886    -3.08296    -3.10117     1.41460     0.21407     0.15308
  largest force 5.0 meV/Å
point 8
DAV:  14    -0.454988400098E+03    0.16662E-08   -0.17061E-08  2240   0.610E-04
   1 F= -.45498840E+03 E0= -.45498840E+03  d E =-.182706E-21
  in kB      -2.75798    -3.10828    -3.10194     1.37611     0.22006     0.17430
  largest force 4.0 meV/Å
point 9
DAV:  14    -0.454988384640E+03    0.29977E-08   -0.20665E-08  2240   0.781E-04
   1 F= -.45498838E+03 E0= -.45498838E+03  d E =-.337553E-21
  in kB      -2.73048    -3.10664    -3.11420     1.29290     0.22636     0.20208
  largest force 11.5 meV/Å
point 10
DAV:  14    -0.454988413000E+03   -0.27721E-08   -0.14008E-08  2240   0.551E-04
   1 F= -.45498841E+03 E0= -.45498841E+03  d E =-.801046E-21
  in kB      -2.73969    -3.09976    -3.11839     1.27876     0.22988     0.19378
  largest force 5.4 meV/Å
point 11
DAV:  14    -0.454988412945E+03   -0.19238E-07   -0.40348E-10  2232   0.202E-04
   1 F= -.45498841E+03 E0= -.45498841E+03  d E =-.816246E-21
  in kB      -2.73951    -3.09961    -3.11821     1.27875     0.22990     0.19382
  largest force 5.2 meV/Å
```

Less the offset, the relaxed stress is 0.009 -0.009 -0.011 0.012 0.006 0.119 GPa, and the opposite strain's -0.064 -0.028 -0.026 -0.023 -0.019 -0.128. Half their difference is 0.037 0.009 0.007 0.018 0.013 0.124 GPa. Doubled, that is 0.073 0.018 0.015 0.035 0.025 0.247 GPa, against the whole strain's 0.057 0.011 -0.005 0.030 0.031 0.244. The difference has a part of 0.0147 GPa that is common to the three normal stresses, and at most 0.0074 GPa besides. The first is read as noise in the pressure, which any strain would have, and over a normal strain of 1% it is 1.47 GPa in a constant. The second holds noise as well as any curvature, and over the whole strain's smallest component, 1.5%, it is 0.49 GPa.

### The tensor

A least-squares fit of a tensor with the crystal's symmetry to all these stresses has 15 to spare. It leaves at most 0.71 GPa unexplained in a constant, and a standard deviation of 0.38 GPa. With the atoms relaxed it is, in GPa:

```
    57.0     27.9     24.8     -0.4      2.4      3.8
    27.9     68.7     27.4      3.0      2.7      0.6
    24.8     27.4     73.4     -2.6      0.3     -0.4
    -0.4      3.0     -2.6     19.8      0.4      2.0
     2.4      2.7      0.3      0.4     12.7      1.7
     3.8      0.6     -0.4      2.0      1.7     16.3
```

With the atoms clamped it is:

```
   194.8     55.8     59.3      1.1     -0.5      0.7
    55.8    187.8     59.1     -0.6     -0.6      2.2
    59.3     59.1    181.4      3.4      1.8     -1.4
     1.1     -0.6      3.4     65.5     -0.3     -0.7
    -0.5     -0.6      1.8     -0.3     68.0      1.2
     0.7      2.2     -1.4     -0.7      1.2     66.4
```

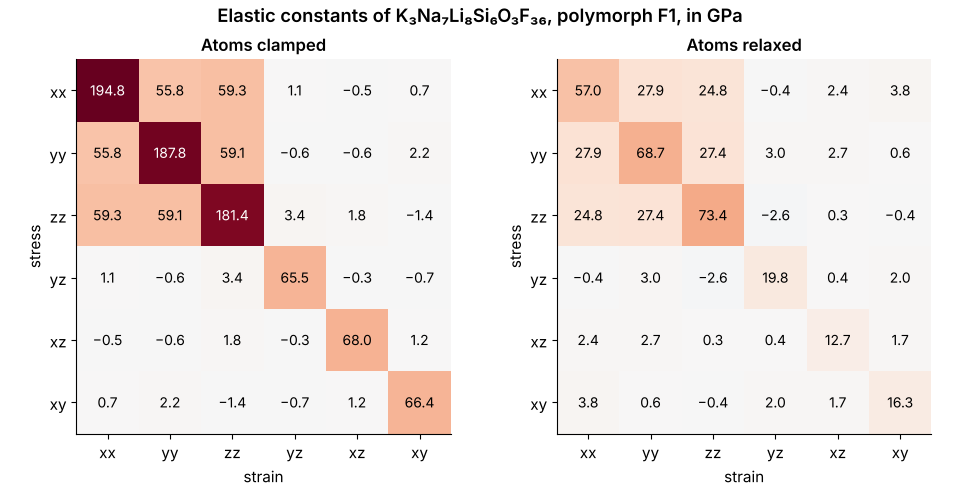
The elastic constants of polymorph F1 in GPa, with the atoms carried along by the strain (left) and after they relax (right). The atoms' own relaxation lowers the six diagonal constants by 60 to 81%.

The error bar of a constant is taken as the root of the summed squares of the fit's scatter, the change with the mesh and the change with the size of the strain, which is √(0.38² + 0.02² + 0.49²) = 0.62 GPa. A constant with an index of 1, 2 or 3 also has the noise in the pressure, which makes √(0.62² + 1.47²) = 1.60 GPa. It covers those alone, as far as the runs here test them. It leaves out the cutoff, the Fourier grids, the limit on forces, the stress left in the unstrained cell, the functional's error and the effect of temperature.

A crystal is mechanically stable if every strain costs energy, which needs all six eigenvalues to be positive in Kelvin's form, where each shear's row and column is multiplied by √2. They are 23.5, 28.1, 36.9, 37.8, 49.4 and 120.6 GPa. It is mechanically stable, since the tensor's least eigenvalue is 23.5 GPa, for a strain in the proportions ε₁ = 0.05, ε₂ = −0.11, ε₄ = 0.12, ε₅ = 1, ε₆ = −0.47. This tests uniform strains only. The atoms relax within each strained cell's own size and symmetry, so an unstable vibration need not show.

### A polycrystal's moduli

The compliance is the tensor's inverse. In 1/TPa it is:

```
   24.04    -7.62    -5.23     1.61    -2.18    -5.48
   -7.62    19.92    -4.98    -4.00    -2.72     1.73
   -5.23    -4.98    17.35     2.77     1.33     1.34
    1.61    -4.00     2.77    52.29    -0.44    -6.61
   -2.18    -2.72     1.33    -0.44    80.76    -7.97
   -5.48     1.73     1.34    -6.61    -7.97    64.44
```

Voigt's bound gives every grain the same strain. With A = C₁₁ + C₂₂ + C₃₃ = 199.0, B = C₁₂ + C₁₃ + C₂₃ = 80.1 and D = C₄₄ + C₅₅ + C₆₆ = 48.7 GPa, the bulk modulus is (A + 2B)/9 = 39.9 GPa and the shear modulus (A − B + 3D)/15 = 17.7 GPa. Reuss's bound gives every grain the same stress. The same sums of the compliance are A′ = 61.31, B′ = -17.83 and D′ = 197.48 per TPa, so the bulk modulus is 1/(A′ + 2B′) = 39.0 GPa and the shear modulus 15/(4A′ − 4B′ + 3D′) = 16.5 GPa.

Hill's means of the two bounds are K = 39.5 GPa and G = 17.1 GPa. Young's modulus is then 9KG/(3K + G) = 44.8 GPa, and Poisson's ratio (3K − 2G)/(6K + 2G) = 0.311. The universal index of anisotropy comes from the ratios of the bounds, as 5 × 17.677/16.501 + 39.905/39.005 − 6 = 0.38, where an isotropic solid has 0.

Pugh's ratio K/G is 2.31. The larger it is, the more easily the crystal shears for its resistance to compression.

### How it depends on direction

Written with four indices, C_ijkl is the entry of Voigt's matrix, and S_ijkl is that of the compliance above, halved for each of its two pairs of indices that is a shear. Along a unit vector n, Young's modulus is 1/(S_ijkl n_i n_j n_k n_l), and the linear compressibility, by which a pressure shortens that direction, is S_ijkk n_i n_j. The shear modulus and Poisson's ratio also depend on a second direction at right angles, so the table has their ranges. The squares of the three sound speeds are the eigenvalues of C_ijkl n_j n_l over the density. The directions are those of the conventional cell.

| direction | Young's modulus (GPa) | linear compressibility (1/TPa) | shear modulus (GPa) | Poisson's ratio | sound speeds (km/s) |
| --- | --- | --- | --- | --- | --- |
| [1 0 0] | 41.6 | 11.17 | 11.9 to 16.3 | 0.21 to 0.33 | 2.08, 2.43, 4.55 |
| [0 1 0] | 50.8 | 7.75 | 14.2 to 19.8 | 0.24 to 0.37 | 2.28, 2.70, 4.95 |
| [0 0 1] | 56.5 | 7.03 | 11.8 to 18.4 | 0.17 to 0.43 | 2.06, 2.58, 5.14 |
| [1 1 0] | 40.9 | 10.20 | 14.8 to 17.0 | 0.22 to 0.36 | 2.32, 2.52, 4.60 |
| [1 −1 0] | 45.7 | 7.24 | 16.9 to 18.4 | 0.19 to 0.48 | 2.53, 2.58, 4.94 |
| [1 0 1] | 39.0 | 7.46 | 16.8 to 18.3 | 0.22 to 0.49 | 2.50, 2.58, 4.79 |
| [1 0 −1] | 37.0 | 9.39 | 14.8 to 20.9 | 0.16 to 0.50 | 2.31, 2.74, 4.65 |
| [0 1 1] | 46.6 | 7.14 | 12.8 to 22.9 | 0.28 to 0.39 | 2.17, 2.89, 4.88 |
| [0 1 −1] | 48.8 | 8.04 | 14.1 to 23.1 | 0.24 to 0.37 | 2.27, 2.91, 4.92 |
| [1 1 1] | 44.5 | 8.00 | 13.4 to 19.4 | 0.22 to 0.43 | 2.20, 2.72, 4.80 |
| [1 1 −1] | 36.1 | 11.07 | 17.5 to 17.9 | 0.23 to 0.37 | 2.52, 2.61, 4.46 |
| [1 −1 1] | 44.7 | 6.43 | 16.7 to 22.4 | 0.24 to 0.47 | 2.49, 2.88, 4.93 |
| [1 −1 −1] | 38.5 | 7.46 | 15.5 to 24.3 | 0.27 to 0.44 | 2.40, 2.97, 4.71 |

Over all directions, given as Cartesian unit vectors, Young's modulus runs from 34.1 GPa along (0.82, -0.17, -0.55) to 60.1 GPa along (-0.02, -0.22, 0.98), and the linear compressibility runs from 6.38 per TPa along (0.40, 0.34, 0.85) to 12.15 per TPa along (0.91, -0.24, -0.33). The shear modulus runs from 11.8 to 24.5 GPa, and Poisson's ratio from 0.14 to 0.51.

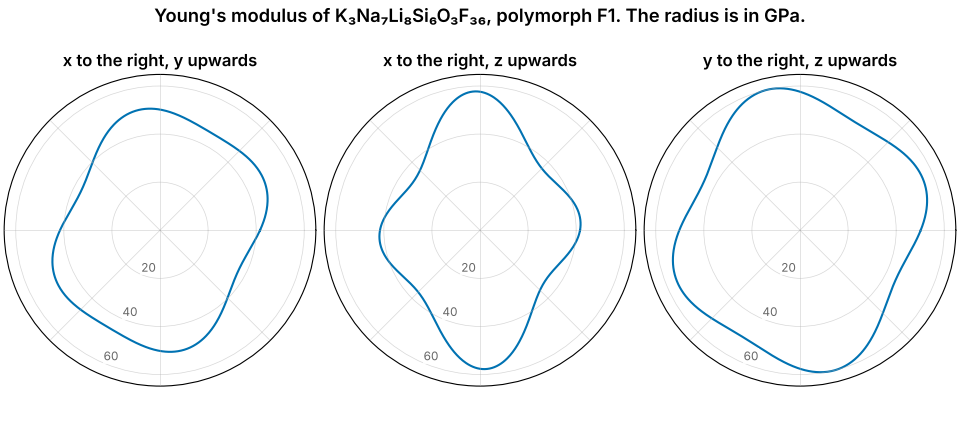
Young's modulus of polymorph F1 along each direction in the three Cartesian planes. An isotropic solid would give three equal circles. Over all directions, in these planes or not, it runs from 34.1 to 60.1 GPa.

### Sound and the Debye temperature

With the standard atomic masses, the cell's 1234.19 u in 736.82 Å³ make a density ρ of 2.781 g/cm³. In a polycrystal the longitudinal speed is √((K + 4G/3)/ρ) = 4.730 km/s and the transverse √(G/ρ) = 2.479 km/s. With these as v_l and v_t, Debye's mean speed is v = [(2/v_t³ + 1/v_l³)/3]^(−1/3) = 2.772 km/s. Averaging the single crystal's own 1/v³ over directions gives 2.753 km/s instead. With 63 atoms in the cell, Debye's wave number is k_D = (6π² N/V)^(1/3) = 1.7172 per Å, and the Debye temperature is ħ k_D v/k_B = 364 K. It governs the lattice's heat capacity at low temperatures, and ignores the optical branches.

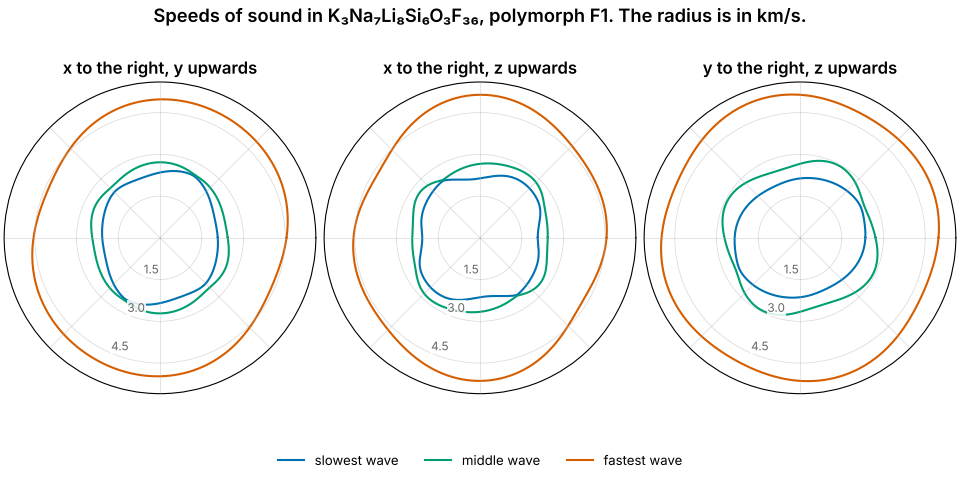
The phase speeds of the three sound waves of polymorph F1 along each direction in the three Cartesian planes. In these planes the slowest falls to 2.06 km/s, and the fastest reaches 5.19 km/s.

For error bars, the working above was repeated on 1,000 tensors. In each, every independent constant was shifted by a Gaussian draw with a standard deviation of 0.62 GPa. The noise in the pressure, 1.47 GPa, was drawn once for all the constants whose indices are both at most 3, and separately for each that has one such index. Half the range that holds the middle 68% of the results gives K = 39.5 ± 1.5 GPa, G = 17.1 ± 0.3 GPa, a Young's modulus of 44.8 ± 0.7 GPa, a Poisson's ratio of 0.311 ± 0.007, a longitudinal speed of 4.73 ± 0.06 km/s, a transverse speed of 2.48 ± 0.02 km/s and a Debye temperature of 364 ± 3 K. These leave out the uncertainty of Hill's mean itself, which the bounds put within ±0.5 GPa for K and ±0.6 GPa for G.

### Films

A film that is held to a substrate has an equal strain e in its plane and no stress on its faces. Its energy per volume is M e², where M is the plane's biaxial modulus, and its strain along the normal is proportional to e. The tensor gives these for the low-index planes:

| plane | biaxial modulus (GPa) | normal strain over e | energy at a misfit of 2% (meV/atom) |
| --- | --- | --- | --- |
| (1 0 0) | 74.7 | -0.87 | 2.2 |
| (0 1 0) | 71.0 | -0.74 | 2.1 |
| (0 0 1) | 70.8 | -0.72 | 2.1 |
| (1 1 0) | 67.2 | -1.07 | 2.0 |
| (1 0 1) | 55.2 | -1.01 | 1.6 |
| (1 0 −1) | 64.3 | -1.07 | 1.9 |
| (1 −1 0) | 70.7 | -0.76 | 2.1 |
| (0 1 1) | 60.6 | -0.91 | 1.8 |
| (0 1 −1) | 65.2 | -0.82 | 1.9 |
| (1 1 1) | 60.6 | -1.04 | 1.8 |
| (1 1 −1) | 64.8 | -1.05 | 1.9 |
| (1 −1 1) | 59.8 | -0.89 | 1.7 |
| (1 −1 −1) | 60.9 | -0.99 | 1.8 |

### How far to trust it

These are the constants of a perfect crystal at 0 K without vibrations. Warming usually softens a crystal, and pores soften a polycrystal much more. No error bar here covers the functional's own error. The cell has no centre of inversion, so a strain may polarise it. These constants are at zero electric field, and the sound speeds leave out the stiffening that such a polarisation would bring.

## Compression and biaxial strain of K3Na7Li8Si6O3F36, polymorph F1

The elastic constants hold for small strains. These calculations go further, to see how the crystal stiffens under pressure, which of its bonds give way, and what it would cost to hold it to a substrate. They also follow its gap.

This polymorph has several orderings, and the values are for one of them: F1-1, 63 atoms in P1, standing for 87% of the weight at 300 K.

### The set-up

The settings and the unstrained structure are those of the elastic constants: VASP with plane waves up to 600 eV and r²SCAN+rVV10, in a cell of 63 atoms with a 3×2×2 k-mesh. There is no spin polarisation or spin–orbit coupling. Normal stresses first have the finite basis's offset taken off, which the strained cells put at 0.338 GPa, with tension positive, times the unstrained volume over the cell's own. The unstrained cell keeps a stress of -0.026 -0.005 -0.021 -0.001 -0.013 0.008 GPa, with tension positive and in the order xx, yy, zz, yz, xz, xy. All pressures, stresses and energies here are counted from the unstrained cell's. A gap is the least over the k-mesh and the two k-points at which an earlier k-mesh had its band edges, so an edge that moved elsewhere, or to another k-point that was equivalent before the strain, would be missed. The k-points are in the calculated cell's reciprocal vectors. A relaxation starts from a guess in the open learned potential PET-OMat, as far as that stays near the start, and DFT takes it to forces under 10 meV/Å, or 20 after eight points. One that doesn't get there may end by repeating its best geometry. For each point the listings have VASP's last cycle, its energy in eV and its stress, and then the largest force. The stress is in kbar, in the order xx, yy, zz, xy, yz, zx, and is positive in compression, so a tenth of the mean of the first three is a pressure in GPa. The unstrained cell's last point was:

```
DAV:  14    -0.454990248195E+03   -0.17193E-07   -0.47373E-10  2168   0.139E-04
   1 F= -.45499025E+03 E0= -.45499025E+03  d E =-.646075E-21
  in kB      -3.11976    -3.32858    -3.16634    -0.08166     0.01014     0.12613
```

The levels, in eV, are:

```
on the mesh  k = 0.0000 0.5000 0.5000  highest filled -0.0704  lowest empty 7.0225
on the mesh  k = 0.0000 0.0000 0.0000  highest filled -0.0706  lowest empty 6.5011
at an edge   k = 0.0000 -0.3333 0.3333  highest filled -0.0704  lowest empty 6.7933
at an edge   k = 0.0000 0.0000 0.0000  highest filled -0.0705  lowest empty 6.5011
```

The gap is 6.5011 − (-0.0704) = 6.5715 eV.

### Under pressure

At each pressure the cell and the atoms relax to the least enthalpy, E + PV. The cell keeps its atoms and whatever symmetry it has, so a transition that needs a larger or less symmetric one would not show. Space groups are those found within 0.01 Å.

At a target of 2.00 GPa the points were:

```
point 1
DAV:  10    -0.454809085417E+03    0.11265E-05   -0.10796E-05  4184   0.200E-02
   1 F= -.45480909E+03 E0= -.45480909E+03  d E =-.215661E-20
  in kB      13.72909    13.29762    13.27209    -0.10780     0.03587    -0.02477
  largest force 72.8 meV/Å
point 2
DAV:  12    -0.454789586862E+03    0.19844E-05   -0.10815E-05  4560   0.162E-02
   1 F= -.45478959E+03 E0= -.45478959E+03  d E =-.355900E-51
  in kB      16.18949    15.38245    15.62620    -0.32341     0.06373    -0.17481
  largest force 129.3 meV/Å
point 3
DAV:  10    -0.454777819472E+03   -0.20461E-05   -0.21746E-05  5088   0.177E-02
   1 F= -.45477782E+03 E0= -.45477782E+03  d E =-.227994E-41
  in kB      16.74528    16.66370    17.05076    -0.09213    -0.00880     0.00856
  largest force 42.1 meV/Å
point 4
DAV:  10    -0.454787090144E+03    0.16947E-06   -0.32067E-06  2632   0.207E-02
   1 F= -.45478709E+03 E0= -.45478709E+03  d E =-.410106E-34
  in kB      16.82605    16.70906    16.92272    -0.08170     0.03025     0.12950
  largest force 30.1 meV/Å
point 5
DAV:   9    -0.454792312886E+03    0.26299E-05   -0.43858E-06  2760   0.194E-02
   1 F= -.45479231E+03 E0= -.45479231E+03  d E =-.450620E-33
  in kB      16.60140    16.34638    16.50290    -0.09713    -0.01931     0.14178
  largest force 20.9 meV/Å
point 6
DAV:   7    -0.454791398850E+03    0.46231E-07   -0.52412E-06  3128   0.186E-02
   1 F= -.45479140E+03 E0= -.45479140E+03  d E =-.803946E-33
  in kB      16.75128    16.47278    16.62293    -0.08220     0.01875     0.12203
  largest force 12.2 meV/Å
point 7
DAV:  10    -0.454784764761E+03   -0.64566E-06   -0.24420E-05  5264   0.427E-02
   1 F= -.45478476E+03 E0= -.45478476E+03  d E =-.374005E-29
  in kB      16.71672    16.46160    16.49509    -0.01306     0.17769     0.02169
  largest force 71.0 meV/Å
point 8
DAV:  10    -0.454790857114E+03    0.56252E-06   -0.29774E-06  2752   0.189E-02
   1 F= -.45479086E+03 E0= -.45479086E+03  d E =-.592844E-31
  in kB      16.83433    16.62385    16.79848    -0.08044     0.02658     0.08571
  largest force 16.9 meV/Å
point 9
DAV:   7    -0.454792312832E+03    0.56818E-07   -0.48783E-06  2880   0.264E-02
   1 F= -.45479231E+03 E0= -.45479231E+03  d E =-.913419E-32
  in kB      16.73386    16.49831    16.69603    -0.07317     0.03218     0.11215
  largest force 14.8 meV/Å
point 10
DAV:  10    -0.454793201737E+03    0.79142E-06   -0.32910E-06  2720   0.159E-02
   1 F= -.45479320E+03 E0= -.45479320E+03  d E =-.193060E-34
  in kB      16.70746    16.31937    16.55685    -0.05751    -0.01451     0.08643
  largest force 36.5 meV/Å
point 11
DAV:   7    -0.454793000073E+03   -0.14933E-05   -0.20947E-05  4944   0.227E-02
   1 F= -.45479300E+03 E0= -.45479300E+03  d E =-.181854E-32
  in kB      16.68207    16.39041    16.60523    -0.06386    -0.03469     0.10984
  largest force 15.6 meV/Å
point 12
DAV:  13    -0.454782964957E+03    0.11926E-05   -0.25957E-06  2896   0.113E-02
   1 F= -.45478296E+03 E0= -.45478296E+03  d E =-.240170E-26
  in kB      16.81371    17.13078    16.89941    -0.14250     0.00718     0.21215
  largest force 43.6 meV/Å
point 13
DAV:  10    -0.454792180577E+03   -0.12857E-07   -0.12290E-05  4296   0.324E-02
   1 F= -.45479218E+03 E0= -.45479218E+03  d E =-.484979E-30
  in kB      16.79247    16.64973    16.77126    -0.09800     0.02736     0.20940
  largest force 16.5 meV/Å
```

The last point's cell, positions and forces are:

```
  volume of cell :      703.98
      direct lattice vectors                 reciprocal lattice vectors
     7.430767789  0.023738493  0.048735038     0.134443477  0.019714515  0.010541696
    -1.493168168 10.206237771 -0.044045224    -0.000653431  0.098107430  0.051843043
    -0.008559165 -4.911559135  9.294494005    -0.000708042  0.000361545  0.107780982

 POSITION                                       TOTAL-FORCE (eV/Angst)
 -----------------------------------------------------------------------------------
      4.82117      7.68601      2.25854        -0.000030     -0.000054      0.001239
      6.08649     -0.02153      0.55856        -0.004125      0.001122      0.008557
      0.43570      2.21920      8.26096        -0.000016     -0.012934      0.010320
      7.20922     -3.11602      8.71011         0.002220      0.010259     -0.005970
      3.15638      8.16086      0.12798        -0.004378     -0.000880     -0.001216
      0.36402      4.90291      8.65420        -0.004040      0.002925      0.000199
      2.70526      5.17929      7.37650         0.006443     -0.006014     -0.009515
      5.77813      2.89455      1.37468         0.007620      0.003660      0.000264
      0.09626     -2.05695      5.30111        -0.002948     -0.000169      0.001363
     -0.24263      0.52203      8.96978         0.001254      0.001452     -0.000125
     -0.73235      3.13071      4.78669        -0.000393      0.003509      0.005230
      4.15675      1.47449      3.29341        -0.001496     -0.000220     -0.007184
      3.44573      6.04200      5.86148        -0.001522     -0.003318     -0.004356
      2.37602      3.52889      0.77455         0.003613      0.001813      0.000614
      6.13070      2.67516      9.19436         0.006074      0.001175     -0.001291
      2.56219     -0.99822      3.17939         0.002185      0.000825      0.005083
      2.12197      3.56560      6.53983         0.000705     -0.007087      0.002514
      0.30662      7.09482      3.81086        -0.000084     -0.000231      0.004189
      5.11129      0.96668      7.79143        -0.002467     -0.001028      0.001847
      1.37521      5.55573      1.54926        -0.000880      0.001084      0.001741
      5.37853     -1.90936      6.45390        -0.003346     -0.001507     -0.003498
      4.31653      2.94277      5.10110        -0.006745      0.003787     -0.000736
      0.95432      4.88683      4.97201        -0.000379     -0.002926      0.003853
      3.94596      7.51901      4.04866        -0.001100     -0.002848     -0.005102
      2.50683     -1.53659      5.51551        -0.003042      0.002095      0.008801
      2.10466      0.39078      8.49321         0.004877      0.008297      0.001338
      1.66737      2.68231      4.40619        -0.004923     -0.003971      0.001706
      5.20839      3.57650      2.96840         0.001860      0.003606     -0.003885
      5.04364      4.39500      0.38953         0.000094     -0.002410      0.001083
      3.98997      4.36748      8.29967        -0.001281     -0.000890     -0.002113
      3.75626      9.00090      1.65153         0.002899      0.002004     -0.003060
      2.87933     -3.95305      8.01581         0.000927     -0.002547     -0.002066
      0.46969      0.34652      0.25486         0.001106      0.000921     -0.002279
      5.52245      1.72101      0.08479         0.004258      0.002027     -0.000616
      1.35756      3.44920      9.22386        -0.002004     -0.000136      0.001785
      0.08526      3.55953      1.31496         0.002181      0.000066     -0.001480
      5.50045      6.48847      6.95296        -0.003673     -0.000188      0.000747
      0.29498     -1.48876      2.88163         0.001073     -0.001643     -0.002364
      4.08552      6.57744      0.56789        -0.001757      0.001260      0.004211
      5.60420      0.87231      5.05849        -0.003190      0.000638      0.003498
     -0.11831      4.08914      6.96933        -0.002968      0.002352      0.002891
      5.98130      6.15779      1.80181         0.003347      0.002156      0.001296
      0.76853     -1.60758      8.30214         0.004590      0.001178     -0.004982
      0.99666      0.08582      4.59858        -0.004193      0.003655      0.001274
      0.54949      1.83853      6.46719        -0.003309     -0.005110      0.003383
      6.47971      1.57328      2.89149         0.005143      0.000837      0.001293
      5.46610      5.81036      4.70088         0.002578     -0.001331     -0.002046
      5.20864      4.22563      6.56360         0.004788      0.002412      0.000449
      0.27689      6.63840      6.16589        -0.001523     -0.001415     -0.003725
      3.87261     -2.02357      8.39664         0.000065     -0.000098     -0.000245
      0.39720      7.58550      1.64341        -0.000849      0.002960     -0.003902
      4.67401     -0.65302      3.67254         0.000195      0.000640      0.003140
     -0.43398      4.93152      3.24837        -0.005017     -0.002825     -0.005349
      6.91414     -0.13629      6.62093         0.001875     -0.005158     -0.003589
      5.49272      2.26699      4.07900        -0.000394     -0.003290     -0.000130
      0.69696      3.32058      5.61109         0.001900      0.001537     -0.003590
      1.06490      4.48711      0.23034        -0.003731     -0.000253      0.002040
      4.74962      7.12497      5.52483         0.000913      0.001572      0.001123
      1.30892     -1.51461      4.27440         0.000991     -0.000969     -0.003405
      5.61887      5.95673      0.09911         0.000136     -0.001656     -0.000557
      3.05630      0.99732      6.16045        -0.000715      0.000374      0.000984
      1.65869      1.33802      2.26397        -0.000555     -0.000288     -0.000409
      3.09872      4.87301      3.41185         0.001159      0.001197      0.000735
 -----------------------------------------------------------------------------------
    total drift:                                0.043221      0.007737     -0.038707
```

The levels, in eV, are:

```
on the mesh  k = 0.0000 0.5000 0.5000  highest filled 0.2367  lowest empty 7.5610
on the mesh  k = 0.0000 0.0000 0.0000  highest filled 0.2364  lowest empty 7.0493
at an edge   k = 0.0000 -0.3333 0.3333  highest filled 0.2368  lowest empty 7.3468
at an edge   k = 0.0000 0.0000 0.0000  highest filled 0.2365  lowest empty 7.0493
```

The gap is 7.0493 − 0.2368 = 6.8125 eV.

At a target of 5.00 GPa the points were:

```
point 1
DAV:  10    -0.454158557704E+03    0.26415E-06   -0.11253E-05  4368   0.176E-02
   1 F= -.45415856E+03 E0= -.45415856E+03  d E =-.157221E-16
  in kB      39.43812    38.92047    38.87674    -0.28292     0.17454    -0.06022
  largest force 109.8 meV/Å
point 2
DAV:  13    -0.454002577497E+03    0.66494E-06   -0.27388E-06  2888   0.142E-02
   1 F= -.45400258E+03 E0= -.45400258E+03  d E =-.227303E-13
  in kB      45.68629    45.10636    44.66785    -0.11884    -0.14768    -0.25402
  largest force 152.2 meV/Å
point 3
DAV:  11    -0.453955017772E+03    0.16166E-05   -0.45256E-06  2936   0.274E-02
   1 F= -.45395502E+03 E0= -.45395502E+03  d E =-.470499E-49
  in kB      46.95802    47.12576    46.80971    -0.04131     0.12099    -0.04756
  largest force 54.9 meV/Å
point 4
DAV:  12    -0.453978977890E+03    0.18460E-05   -0.26028E-06  2640   0.154E-02
   1 F= -.45397898E+03 E0= -.45397898E+03  d E =-.388783E-42
  in kB      46.70531    46.39649    46.72218    -0.16653     0.15115     0.02145
  largest force 29.5 meV/Å
point 5
DAV:  12    -0.454007482754E+03    0.39313E-06   -0.26298E-06  2624   0.182E-02
   1 F= -.45400748E+03 E0= -.45400748E+03  d E =-.338419E-43
  in kB      46.31308    46.11739    46.42526    -0.15756     0.14495     0.15633
  largest force 28.0 meV/Å
point 6
DAV:   7    -0.454005580756E+03   -0.10713E-05   -0.30613E-05  5512   0.446E-02
   1 F= -.45400558E+03 E0= -.45400558E+03  d E =-.467090E-40
  in kB      46.31426    46.16659    46.25946    -0.10387    -0.01142     0.15846
  largest force 22.7 meV/Å
point 7
DAV:  13    -0.453979686415E+03    0.25329E-05   -0.19916E-06  3056   0.130E-02
   1 F= -.45397969E+03 E0= -.45397969E+03  d E =-.748079E-28
  in kB      46.27827    46.27363    45.76146     0.21049    -0.49338     0.11705
  largest force 95.3 meV/Å
point 8
DAV:  13    -0.453993474753E+03    0.25867E-06   -0.78571E-06  3784   0.105E-02
   1 F= -.45399347E+03 E0= -.45399347E+03  d E =-.450670E-38
  in kB      46.77715    46.57633    46.66706    -0.05833    -0.05213     0.09946
  largest force 19.7 meV/Å
point 9
DAV:   7    -0.453994064538E+03    0.19239E-05   -0.20839E-05  5184   0.409E-02
   1 F= -.45399406E+03 E0= -.45399406E+03  d E =-.254021E-38
  in kB      46.53395    46.37301    46.42697    -0.04559    -0.01997     0.09502
  largest force 24.2 meV/Å
point 10
DAV:  10    -0.454000196483E+03    0.19207E-05   -0.68120E-06  3592   0.228E-02
   1 F= -.45400020E+03 E0= -.45400020E+03  d E =-.165951E-39
  in kB      46.24805    46.18356    46.25318    -0.07166    -0.03544     0.16703
  largest force 69.0 meV/Å
point 11
DAV:   8    -0.453999203115E+03    0.98658E-06   -0.22660E-05  5296   0.384E-02
   1 F= -.45399920E+03 E0= -.45399920E+03  d E =-.601004E-38
  in kB      46.42703    46.27658    46.42562    -0.09370    -0.00742     0.15746
  largest force 11.8 meV/Å
```

The last point's cell, positions and forces are:

```
  volume of cell :      666.75
      direct lattice vectors                 reciprocal lattice vectors
     7.276081134  0.044224556  0.082646523     0.137202459  0.019664771  0.010092501
    -1.433673330 10.033678546 -0.060092615    -0.001206514  0.099808246  0.052811921
     0.020815435 -4.839303679  9.146183624    -0.001247713  0.000478070  0.109591009

 POSITION                                       TOTAL-FORCE (eV/Angst)
 -----------------------------------------------------------------------------------
      4.71399      7.57158      2.23240         0.002149      0.002640     -0.000884
      5.90782      0.02705      0.66778         0.005125      0.000004     -0.000225
      0.43193      2.25924      8.09632         0.010157     -0.005580      0.002258
      7.06924     -3.02236      8.64424        -0.001559      0.003655      0.003586
      3.09430      8.04307      0.17681        -0.000841     -0.002695     -0.000077
      0.34349      4.82794      8.53294         0.001264      0.001669     -0.002818
      2.68382      5.10883      7.37023         0.001669     -0.001315     -0.000379
      5.60453      2.86156      1.32078         0.001831     -0.008405      0.007170
      0.11250     -2.02569      5.22319        -0.001742      0.000153     -0.000046
     -0.16879      0.54135      8.79503        -0.000844     -0.005312     -0.003220
     -0.64683      3.05951      4.67364         0.001302     -0.000246     -0.001549
      4.11059      1.40941      3.22726        -0.002876      0.003152      0.000017
      3.37569      5.93926      5.82339        -0.002466      0.001384      0.000219
      2.38014      3.44689      0.77071         0.001696      0.002949      0.000400
      6.03314      2.70011      9.15722         0.003987      0.000258     -0.003858
      2.53013     -0.98933      3.07020         0.001947      0.000503      0.003019
      2.16627      3.49985      6.46536         0.001754     -0.002734      0.001898
      0.35992      6.95034      3.72177        -0.001305     -0.002035      0.000392
      5.04604      1.08056      7.66689        -0.001131     -0.000623     -0.005688
      1.37233      5.44631      1.54309        -0.001266     -0.003703     -0.002168
      5.24095     -1.82919      6.37043        -0.001718      0.001216     -0.001961
      4.26014      2.88876      5.01547         0.000952      0.002658      0.001826
      1.00813      4.82623      4.90786         0.002621      0.000465     -0.002084
      3.88518      7.34823      3.98472        -0.002203      0.000037      0.000189
      2.53254     -1.50456      5.40705        -0.002110     -0.003298      0.002104
      2.18925      0.37500      8.35097        -0.004772      0.002517      0.003353
      1.74145      2.64740      4.30554         0.001633     -0.003582      0.000361
      5.13601      3.52346      2.90540        -0.001797      0.002643     -0.002541
      4.93980      4.33129      0.31905        -0.005466      0.000921     -0.001465
      3.98185      4.28744      8.23515        -0.000358      0.003637      0.002049
      3.62703      8.87873      1.69970         0.000148     -0.000953     -0.000680
      2.78320     -3.85821      7.95821        -0.000357     -0.000251     -0.000460
      0.40835      0.36026      0.31071        -0.001369      0.001261      0.000244
      5.31472      1.69990      0.05946        -0.003437      0.003076      0.000856
      1.37441      3.43179      9.07326         0.001543     -0.000971      0.001257
      0.08169      3.45548      1.22215         0.000118     -0.001980     -0.006340
      5.42187      6.39078      6.90010        -0.002567      0.002982     -0.000270
      0.26779     -1.46293      2.81468         0.001385      0.001203     -0.001368
      3.97018      6.47755      0.63098         0.001115      0.002592     -0.002807
      5.55404      0.83296      4.99964         0.000199      0.001257     -0.000500
     -0.08247      3.99215      6.87563         0.000343     -0.003038      0.002066
      5.85985      6.02388      1.82497         0.002875      0.001248     -0.001965
      0.84267     -1.58526      8.09438         0.004376      0.000665      0.001225
      1.00941      0.10910      4.50796         0.000147      0.000089     -0.000014
      0.61253      1.77497      6.35400         0.000618     -0.004091      0.002115
      6.41476      1.52292      2.81722        -0.001485      0.000044     -0.000856
      5.40741      5.67969      4.67341        -0.001979      0.000295      0.000757
      5.11423      4.13717      6.48155        -0.000105      0.001266     -0.000431
      0.31807      6.54442      6.07454        -0.000526      0.003572      0.003177
      3.76692     -1.93162      8.18009         0.001807     -0.000681     -0.000265
      0.40991      7.43650      1.58982        -0.003335      0.000080      0.000738
      4.54711     -0.69086      3.76343        -0.002304     -0.000925     -0.001934
     -0.34232      4.81064      3.17348         0.000816     -0.004132      0.002157
      6.82211     -0.12510      6.56517        -0.000568      0.001459      0.001299
      5.43514      2.21057      4.00324         0.001423      0.001125      0.001040
      0.76428      3.25678      5.51254        -0.001197      0.000868      0.001345
      1.08946      4.41014      0.20101        -0.001566      0.002682     -0.000280
      4.68093      6.99891      5.47030         0.000206     -0.000704     -0.001466
      1.30357     -1.48614      4.17980        -0.000361     -0.000171     -0.001867
      5.50649      5.90097      0.12475        -0.001362      0.002092      0.003602
      3.05418      0.96799      6.05189        -0.000791      0.000245      0.000602
      1.73072      1.31545      2.17593         0.000797      0.000430     -0.000991
      3.09343      4.83235      3.34280        -0.000238     -0.001563      0.000136
 -----------------------------------------------------------------------------------
    total drift:                               -0.014562     -0.020992     -0.000332
```

The levels, in eV, are:

```
on the mesh  k = 0.0000 0.5000 0.5000  highest filled 0.6725  lowest empty 8.2334
on the mesh  k = 0.0000 0.0000 0.0000  highest filled 0.6721  lowest empty 7.7368
at an edge   k = 0.0000 -0.3333 0.3333  highest filled 0.6725  lowest empty 8.0369
at an edge   k = 0.0000 0.0000 0.0000  highest filled 0.6722  lowest empty 7.7368
```

The gap is 7.7368 − 0.6725 = 7.0643 eV.

At a target of 10.00 GPa the points were:

```
point 1
DAV:  10    -0.452485428780E+03   -0.18956E-05   -0.65586E-06  3752   0.205E-02
   1 F= -.45248543E+03 E0= -.45248543E+03  d E =-.405292E-44
  in kB      83.26937    81.97280    81.33287    -0.86038     0.30290     0.06156
  largest force 198.5 meV/Å
point 2
DAV:  13    -0.451944292500E+03    0.17232E-05   -0.40058E-06  2968   0.190E-02
   1 F= -.45194429E+03 E0= -.45194429E+03  d E =-.251258E-47
  in kB      96.17228    95.73095    94.70490    -0.48542     0.11278    -0.63825
  largest force 154.8 meV/Å
point 3
DAV:  10    -0.451902760723E+03    0.88993E-06   -0.51949E-06  3152   0.178E-02
   1 F= -.45190276E+03 E0= -.45190276E+03  d E =-.624454E-11
  in kB      97.87533    98.32326    98.49632    -0.07498     0.04512     0.17156
  largest force 79.4 meV/Å
point 4
DAV:  12    -0.451959595203E+03   -0.35395E-06   -0.11156E-06  2624   0.736E-03
   1 F= -.45195960E+03 E0= -.45195960E+03  d E =-.684779E-32
  in kB      96.23598    96.31561    96.47341    -0.12859     0.11224     0.07681
  largest force 51.9 meV/Å
point 5
DAV:  12    -0.451998426701E+03    0.11970E-05   -0.12625E-06  2672   0.982E-03
   1 F= -.45199843E+03 E0= -.45199843E+03  d E =-.120908E-20
  in kB      94.67956    94.17607    94.40174    -0.20020     0.39510    -0.01263
  largest force 59.0 meV/Å
point 6
DAV:  11    -0.451974986727E+03    0.75393E-06   -0.46906E-06  3048   0.205E-02
   1 F= -.45197499E+03 E0= -.45197499E+03  d E =-.225221E-15
  in kB      94.69775    94.28264    94.60129    -0.18248     0.10422     0.12376
  largest force 69.1 meV/Å
point 7
DAV:  11    -0.451913998779E+03   -0.69470E-06   -0.37152E-06  3000   0.161E-02
   1 F= -.45191400E+03 E0= -.45191400E+03  d E =-.381667E-11
  in kB      96.05283    95.89305    95.74451    -0.11833    -0.39313     0.30476
  largest force 116.1 meV/Å
point 8
DAV:  10    -0.451776248728E+03    0.56878E-06   -0.20233E-05  5464   0.324E-02
   1 F= -.45177625E+03 E0= -.45177625E+03  d E =-.810261E-13
  in kB     101.09409   101.10331   100.24230    -0.49484    -0.47798     0.48587
  largest force 176.0 meV/Å
point 9
DAV:  12    -0.451789698783E+03    0.29039E-05   -0.24425E-06  2664   0.158E-02
   1 F= -.45178970E+03 E0= -.45178970E+03  d E =-.111930E-47
  in kB      98.88666    99.37080    98.92901    -0.32867    -1.03652     0.56738
  largest force 133.1 meV/Å
point 10
DAV:  14    -0.451768576838E+03    0.23959E-05   -0.34366E-06  2800   0.859E-03
   1 F= -.45176858E+03 E0= -.45176858E+03  d E =-.943589E-52
  in kB      98.81012    98.57892   101.91590     1.57567     0.44436     0.75537
  largest force 403.3 meV/Å
point 11
DAV:  12    -0.451893846076E+03    0.18996E-05   -0.21088E-06  2904   0.122E-02
   1 F= -.45189385E+03 E0= -.45189385E+03  d E =-.469715E-12
  in kB      96.59756    96.31494    96.66457    -0.03502    -0.64489     0.40354
  largest force 61.4 meV/Å
point 12
DAV:  12    -0.451905081654E+03    0.17136E-05   -0.22069E-06  2624   0.158E-02
   1 F= -.45190508E+03 E0= -.45190508E+03  d E =-.718584E-12
  in kB      96.08083    95.89780    96.49756     0.13765    -0.13828     0.22401
  largest force 95.0 meV/Å
point 13
DAV:  10    -0.451851422778E+03   -0.95170E-08   -0.98370E-06  3840   0.132E-02
   1 F= -.45185142E+03 E0= -.45185142E+03  d E =-.504837E-12
  in kB      97.64886    97.34770    97.20932     0.13993    -0.29796     0.19578
  largest force 60.2 meV/Å
point 14
DAV:  10    -0.451880591232E+03    0.15880E-05   -0.28061E-06  2784   0.152E-02
   1 F= -.45188059E+03 E0= -.45188059E+03  d E =-.138354E-12
  in kB      96.65540    96.55809    96.72925    -0.04581     0.03340     0.18856
  largest force 38.3 meV/Å
point 15
DAV:   9    -0.451890754801E+03    0.75094E-06   -0.63324E-06  3096   0.299E-02
   1 F= -.45189075E+03 E0= -.45189075E+03  d E =-.150269E-11
  in kB      95.97156    95.75833    96.02941     0.03301    -0.05180     0.09831
  largest force 43.4 meV/Å
point 16
DAV:   7    -0.451885512362E+03    0.24771E-05   -0.22597E-05  5152   0.274E-02
   1 F= -.45188551E+03 E0= -.45188551E+03  d E =-.160402E-11
  in kB      96.22256    95.94365    96.06136    -0.03938    -0.03628     0.13691
  largest force 25.6 meV/Å
point 17
DAV:  10    -0.451857141085E+03   -0.22676E-05   -0.22046E-05  5304   0.189E-02
   1 F= -.45185714E+03 E0= -.45185714E+03  d E =-.207345E-11
  in kB      96.87746    96.56955    96.28887    -0.03015    -0.09551     0.11693
  largest force 55.2 meV/Å
point 18
DAV:  10    -0.451875761093E+03    0.37235E-06   -0.19129E-05  5368   0.201E-02
   1 F= -.45187576E+03 E0= -.45187576E+03  d E =-.412801E-12
  in kB      96.73990    96.45992    96.56475    -0.06173    -0.02609     0.10063
  largest force 14.4 meV/Å
```

The last point's cell, positions and forces are:

```
  volume of cell :      619.58
      direct lattice vectors                 reciprocal lattice vectors
     7.071721544  0.064317868  0.096713275     0.141095110  0.019621320  0.009850486
    -1.365937059  9.811471601  0.021624840    -0.001650961  0.101574481  0.053168346
     0.026440818 -4.658071485  8.899747332    -0.001529265 -0.000460033  0.112126506

 POSITION                                       TOTAL-FORCE (eV/Angst)
 -----------------------------------------------------------------------------------
      4.59801      7.44639      2.25894         0.003174      0.004907      0.002248
      5.64045      0.29885      0.97983        -0.001562     -0.000134     -0.003617
      1.12070      2.14774      7.86555        -0.005141      0.006253      0.001595
      6.83492     -2.78951      8.52239        -0.006112      0.007338      0.006932
      3.02652      8.09289      0.42591         0.000954      0.003364      0.004951
      0.06133      4.65749      8.37496        -0.007271      0.001999      0.002351
      2.47376      4.99621      7.41179        -0.008726      0.002183     -0.008198
      5.29055      3.21426      1.06351        -0.001322      0.007718      0.000289
      0.08430     -2.00301      5.12044         0.002138      0.000537     -0.001161
     -0.10073      0.78435      8.57318         0.001427      0.001224     -0.002399
     -0.49759      2.95058      4.42930         0.002755      0.001318     -0.000466
      4.02975      1.28130      3.18095        -0.002120      0.002330      0.002267
      3.21675      5.80768      5.85066        -0.000223      0.000953      0.005479
      2.38366      3.43705      0.76955         0.001857      0.001480      0.002340
      5.84883      7.62683      0.26579         0.009777      0.002630     -0.004123
      2.51186     -1.00299      3.01469        -0.000049      0.002113     -0.002503
      2.19754      3.34284      6.43849        -0.000657     -0.002843     -0.006325
      0.36144      6.74245      3.69446         0.001957      0.000219      0.000318
      5.01885      1.68138      7.36904        -0.000052      0.000677     -0.004020
      1.37459      5.37518      1.58218         0.000302      0.001543      0.001050
      5.00791     -1.71577      6.17789         0.001526      0.001156      0.005942
      4.23628      2.84367      4.88096        -0.000099      0.001377      0.002209
      1.14153      4.69211      4.78378        -0.001602     -0.002250      0.002787
      3.79611      7.07300      3.95227        -0.002611      0.003011      0.000723
      2.49692     -1.55440      5.34210         0.002145      0.001030     -0.001080
      2.20411      0.56362      8.13639         0.010363     -0.010037     -0.000492
      1.87212      2.53294      4.22274        -0.004429      0.008902     -0.003540
      5.01595      3.39126      2.74551        -0.001443      0.001121      0.003388
      4.78562     -0.20108      8.78184        -0.005275     -0.008768      0.003476
      3.88263      4.48137      8.27169         0.006535     -0.001702      0.006784
      3.50312      8.77493      1.93461        -0.002244     -0.001719     -0.007076
      2.50558     -3.74115      7.84270        -0.005937     -0.006778      0.008275
      0.30063      0.41441      0.41660        -0.005036      0.000116      0.001397
      5.02936      1.83975      0.11004        -0.001503     -0.000197     -0.002091
      1.38089      3.54979      8.91048         0.002371     -0.000283      0.000140
      0.05198      3.42005      1.15877        -0.001633     -0.000815      0.006313
      5.24461      6.29716      6.92962         0.007234     -0.006383      0.000617
      0.24953     -1.40647      2.74394         0.000637     -0.001031     -0.001724
      3.80228      6.49068      0.59328         0.000625      0.000185      0.002001
      5.50319      0.78677      4.91811         0.000169      0.002178     -0.000903
     -0.06532      3.92665      6.65223         0.000157     -0.004356     -0.002712
      5.59126      5.82744      1.79202         0.001489     -0.001064     -0.001068
      0.86232     -1.38199      7.84268         0.000809     -0.003261     -0.001610
      1.03521      0.11406      4.44014         0.003384      0.000831     -0.002192
      0.63365      1.69511      6.19930        -0.004835     -0.001790     -0.008780
      6.30938      1.36975      2.69904        -0.002379      0.003383     -0.000760
      5.29916      5.46662      4.76118        -0.000599     -0.002072     -0.005747
      4.87977      3.91083      6.55191         0.004576     -0.002379      0.002454
      0.26970      6.25482      5.96302        -0.001859     -0.000961      0.001014
      3.48708     -1.85367      7.80769         0.002968     -0.000928     -0.001519
      0.42058      7.30258      1.60665        -0.001309      0.001481      0.000673
      4.41173     -0.77301      3.92889         0.002186      0.000044     -0.001006
     -0.30834      4.71524      3.11640         0.002013     -0.006144     -0.000003
      6.63469     -0.10773      6.49226         0.000568     -0.002568      0.001114
      5.36514      2.10825      3.85458        -0.001112     -0.004176     -0.000888
      0.82721      3.14370      5.36174         0.004147     -0.000501     -0.004147
      1.08693      4.39103      0.22224        -0.000646      0.001650     -0.001566
      4.53590      6.80969      5.47949         0.000527      0.000776     -0.000842
      1.27365     -1.47157      4.09426         0.000075     -0.000281      0.002204
      5.39142      1.37080      8.96513        -0.000520     -0.000660      0.000308
      3.08977      0.89150      5.84980         0.000665     -0.003933      0.000839
      1.82563      1.26584      2.04382        -0.001305      0.000387     -0.001553
      3.09981      4.72241      3.27925         0.000093      0.001599      0.001630
 -----------------------------------------------------------------------------------
    total drift:                               -0.017720      0.016380      0.025133
```

The levels, in eV, are:

```
on the mesh  k = 0.0000 0.5000 0.5000  highest filled 1.5421  lowest empty 9.1413
on the mesh  k = 0.0000 0.0000 0.0000  highest filled 1.5418  lowest empty 8.6955
at an edge   k = 0.0000 -0.3333 0.3333  highest filled 1.5424  lowest empty 8.9837
at an edge   k = 0.0000 0.0000 0.0000  highest filled 1.5421  lowest empty 8.6956
```

The gap is 8.6955 − 1.5424 = 7.1531 eV.

Together, the points are:

| pressure (GPa) | volume (Å³/atom) | energy (meV/atom) | a, b, c (Å) | space group | gap (eV) | K–F (Å) | Li–F (Å) | Li–O (Å) | Na–F (Å) | Na–O (Å) | Si–F (Å) | Si–O (Å) |
| --- | --- | --- | --- | --- | --- | --- | --- | --- | --- | --- | --- | --- |
| 0.000 | 11.696 | 0.00 | 7.5827, 10.4539, 10.6390 | P1 | 6.572 | 2.7638 | 1.8860 | 1.9638 | 2.3299 | 2.4924 | 1.7204 | 1.6833 |
| 2.010 | 11.174 | 3.14 | 7.4310, 10.3150, 10.5124 | P1 | 6.812 | 2.7145 | 1.8664 | 1.9604 | 2.2952 | 2.4422 | 1.7160 | 1.6811 |
| 4.994 | 10.583 | 15.73 | 7.2767, 10.1358, 10.3476 | P1 | 7.064 | 2.6613 | 1.8471 | 1.9494 | 2.2581 | 2.3945 | 1.7104 | 1.6765 |
| 10.043 | 9.835 | 49.44 | 7.0727, 9.9061, 10.0451 | P1 | 7.153 | 2.6086 | 1.8654 | 1.9625 | 2.2299 | 2.4068 | 1.7033 | 1.6653 |

By 4.99 GPa the crystal's lengths have changed by -3.28% on average, and its mean bond lengths by -3.71% for K–F, -2.06% for Li–F, -0.73% for Li–O, -3.08% for Na–F, -3.93% for Na–O, -0.58% for Si–F and -0.40% for Si–O. The columns of bonds follow the same pairs of atoms at every pressure, those that at rest are within 1.2 times an atom's nearest distance and under 1 Å longer than the sum of the covalent radii, or else under 1.1 times that sum, counting only a cation's distances to anions.

The Birch–Murnaghan equation of third order is P = (3K/2)(x⁷ − x⁵)[1 + (3/4)(K′ − 4)(x² − 1)], with x = (V₀/V)^(1/3). With V₀ held at 11.696 Å³/atom, a fit to 3 points gives K = 39.7 GPa and K′ = 4.59. It returns the pressures 0.000 2.010 4.994 GPa, and misses none by more than 0.000. A single crystal under pressure has the same stress everywhere, so K should equal Reuss's bound from the elastic tensor, which is 39.0 GPa.

The parabola through the three points nearest to zero pressure gives the gap a slope of +134.2 meV/GPa. Against the logarithm of the volume the slope, which is the gap's deformation potential, is -5.58 eV.

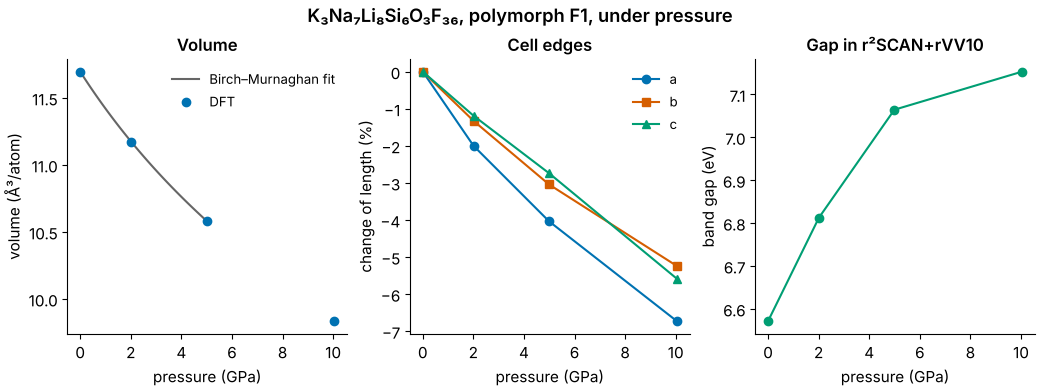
The volume of polymorph F1 against pressure (left), and the change in its cell's edges (middle) and its gap in DFT (right). That is the conventional P1 cell of these runs, whose a, b and c at rest are 7.58, 10.45 and 10.64 Å. At 10.04 GPa the volume is 15.9% smaller than at rest.

### As a strained film

The (0 0 1) planes are the lattice's most widely spaced, with the normal (0.00, 0.00, 1.00), and are the one orientation tried for a film. That plane is stretched or squeezed equally in all directions, as a substrate would hold it, with a positive misfit for a stretch, while the atoms, the thickness and the tilt of the cell's third axis relax. The cell is bulk crystal, with no surface or interface.

At a misfit of -2.0% the points were:

```
point 1
DAV:  10    -0.454508243561E+03    0.81224E-06   -0.10053E-05  4200   0.185E-02
   1 F= -.45450824E+03 E0= -.45450824E+03  d E =-.226148E-48
  in kB      52.10543    50.73153    22.99789     0.68986    -0.03613    -0.18676
  largest force 891.0 meV/Å
point 2
DAV:  10    -0.454831435307E+03    0.24436E-05   -0.31202E-05  5832   0.282E-02
   1 F= -.45483144E+03 E0= -.45483144E+03  d E =-.383307E-17
  in kB      17.25307    18.96558     1.54210     1.10026     0.29196     0.35385
  largest force 75.2 meV/Å
point 3
DAV:  12    -0.454844616170E+03   -0.15422E-05   -0.61405E-06  3480   0.173E-02
   1 F= -.45484462E+03 E0= -.45484462E+03  d E =-.324111E-44
  in kB      11.74109    13.89087    -3.09708     0.95060     0.14631     0.43293
  largest force 27.7 meV/Å
point 4
DAV:  10    -0.454844820239E+03    0.24280E-05   -0.96958E-06  4040   0.294E-02
   1 F= -.45484482E+03 E0= -.45484482E+03  d E =-.174034E-12
  in kB      10.71441    12.85996    -4.07224     0.74747    -0.05251     0.27700
  largest force 35.9 meV/Å
point 5
DAV:   9    -0.454846302669E+03    0.13823E-05   -0.15685E-05  5216   0.348E-02
   1 F= -.45484630E+03 E0= -.45484630E+03  d E =-.562279E-12
  in kB      11.55466    13.65196    -3.24473     0.81051     0.08255     0.26974
  largest force 9.4 meV/Å
point 6
DAV:  10    -0.454846359604E+03   -0.14363E-06   -0.51379E-06  3120   0.107E-02
   1 F= -.45484636E+03 E0= -.45484636E+03  d E =-.699820E-43
  in kB      11.52135    13.74667    -3.09629     0.77349    -0.04118     0.17335
  largest force 17.7 meV/Å
point 7
DAV:   8    -0.454846721588E+03    0.11289E-05   -0.42187E-06  3184   0.159E-02
   1 F= -.45484672E+03 E0= -.45484672E+03  d E =-.284729E-42
  in kB      11.51042    13.65861    -3.23251     0.78695     0.04284     0.23034
  largest force 7.1 meV/Å
point 8
DAV:   7    -0.454846679301E+03    0.60537E-06   -0.58810E-06  3120   0.281E-02
   1 F= -.45484668E+03 E0= -.45484668E+03  d E =-.728622E-41
  in kB      11.38261    13.62722    -3.29039     0.77572     0.00471     0.19642
  largest force 15.5 meV/Å
point 9
DAV:   7    -0.454845922248E+03    0.10654E-05   -0.19177E-05  4928   0.402E-02
   1 F= -.45484592E+03 E0= -.45484592E+03  d E =-.122745E-39
  in kB      11.19391    13.59424    -3.37893     0.76746    -0.04917     0.16093
  largest force 29.3 meV/Å
point 10
DAV:   7    -0.454846632059E+03   -0.15405E-05   -0.47752E-06  3136   0.182E-02
   1 F= -.45484663E+03 E0= -.45484663E+03  d E =-.270093E-39
  in kB      11.43629    13.68854    -3.22397     0.78444     0.01857     0.20340
  largest force 14.3 meV/Å
```

The last point's cell, positions and forces are:

```
  volume of cell :      718.01
      direct lattice vectors                 reciprocal lattice vectors
     7.430980899 -0.000838919  0.048050116     0.134508090  0.020282094  0.010197053
    -1.526822443 10.130388103 -0.009367104    -0.000312776  0.098712081  0.050094374
     0.006782680 -4.840325411  9.538011424    -0.000677925 -0.000005233  0.104841484

 POSITION                                       TOTAL-FORCE (eV/Angst)
 -----------------------------------------------------------------------------------
      4.79074      7.60076      2.36565         0.002549     -0.002339      0.006700
      6.11721     -0.07631      0.54695        -0.000956     -0.002666     -0.002222
      0.50167      2.15855      8.49827        -0.000596      0.010638      0.002243
      7.22378     -3.11409      8.90923        -0.000730     -0.000033      0.001217
      3.12611      8.07943      0.16225        -0.000969     -0.000370      0.000934
      0.33969      4.88959      8.86000         0.001325      0.000042      0.000647
      2.69140      5.14554      7.58258        -0.000339     -0.000179     -0.000772
      5.78538      2.83338      1.47506         0.000596      0.000874     -0.000289
      0.11795     -2.01911      5.43012         0.002074     -0.004921     -0.002595
     -0.25465      0.53078      9.24595         0.002128      0.002532     -0.004853
     -0.75479      3.12155      4.94708         0.000382     -0.001420      0.002411
      4.13251      1.48496      3.41282         0.000314     -0.003257     -0.003251
      3.44191      5.97255      6.03792        -0.004129     -0.000866     -0.003547
      2.37911      3.52336      0.80739         0.001003      0.003276     -0.002133
      6.12871      2.66135      9.41470        -0.002291     -0.001372     -0.003873
      2.54684     -0.96208      3.24630        -0.008714      0.007270      0.002086
      2.09672      3.55495      6.71862         0.000349      0.001097      0.001285
      0.25283      7.05777      3.90253         0.010802      0.005016      0.001955
      5.08996      0.90696      8.06668        -0.005316     -0.003346      0.002368
      1.36473      5.54926      1.57773        -0.000803      0.000243      0.000853
      5.39407     -1.90153      6.59569        -0.001487      0.001829     -0.008631
      4.28862      2.94329      5.22975         0.000661     -0.003067     -0.001647
      0.94232      4.87034      5.11490        -0.001105     -0.003347     -0.000534
      3.93026      7.45624      4.21320        -0.000616     -0.005750     -0.005756
      2.53410     -1.52166      5.57835        -0.004951      0.008803     -0.001456
      2.07980      0.45770      8.75538         0.003531      0.007156      0.002151
      1.64281      2.65798      4.58621        -0.002448     -0.002457      0.005244
      5.21902      3.56134      3.08937        -0.000824     -0.002291      0.000786
      5.03449      4.33019      0.48008         0.001930      0.000282      0.002586
      3.97106      4.34772      8.54478        -0.001417     -0.001295      0.001914
      3.73112      8.90384      1.70711         0.001147      0.000281      0.003578
      2.90586     -3.89397      8.17221         0.003016      0.001843     -0.001472
      0.50122      0.33440      0.25809         0.002821     -0.000393      0.001441
      5.55597      1.68100      0.13724         0.004822      0.002691     -0.001861
      1.34285      3.44998      9.46059         0.001063      0.001875      0.006387
      0.09387      3.53732      1.38538         0.002813      0.000273     -0.006529
      5.48520      6.44995      7.14905        -0.006804      0.001677     -0.000913
      0.26607     -1.44185      2.99190        -0.000616     -0.008497      0.001619
      4.07520      6.50938      0.59501         0.001997     -0.000178      0.008921
      5.55207      0.85691      5.20171         0.000434     -0.002760     -0.002060
     -0.13971      4.11504      7.12357         0.000873      0.001426      0.000920
      5.97999      6.12865      1.83971         0.009759      0.000345     -0.004149
      0.78810     -1.57606      8.59260         0.004309      0.002529     -0.004959
      1.00963      0.11519      4.71151        -0.014099     -0.002165     -0.001488
      0.51080      1.84328      6.66385        -0.001014      0.001919      0.005162
      6.45900      1.54406      3.03961         0.001899      0.000052     -0.003231
      5.45947      5.75268      4.88209        -0.000113     -0.006665      0.000046
      5.16664      4.16911      6.76733         0.000643      0.000578      0.003050
      0.27562      6.60688      6.33691        -0.000261      0.000413      0.000177
      3.90574     -2.00333      8.69852         0.001439      0.001037     -0.002625
      0.35577      7.59934      1.69513        -0.000131     -0.002472     -0.000719
      4.68867     -0.64242      3.71008        -0.002848      0.000925     -0.000235
     -0.45869      4.94143      3.36507         0.000066     -0.000482      0.000124
      6.87924     -0.13856      6.79336        -0.000122      0.000039      0.001858
      5.46914      2.25666      4.21866        -0.000644      0.000295      0.000633
      0.67025      3.31591      5.77993         0.001134      0.002183     -0.000639
      1.05145      4.45899      0.27305        -0.000477     -0.000997      0.001109
      4.73568      7.06523      5.69815         0.000396      0.001354      0.001981
      1.30918     -1.48259      4.36814         0.002645     -0.000512     -0.000238
      5.60205      5.88427      0.13012        -0.002644     -0.000713     -0.000442
      3.04757      0.98277      6.35646         0.001788     -0.002317     -0.000447
      1.60548      1.35906      2.35965        -0.000127     -0.002596      0.000447
      3.06695      4.82907      3.53786        -0.003116     -0.001072      0.000733
 -----------------------------------------------------------------------------------
    total drift:                                0.010947     -0.009669      0.012560
```

The levels, in eV, are:

```
on the mesh  k = 0.0000 0.5000 0.5000  highest filled 0.1309  lowest empty 7.3075
on the mesh  k = 0.0000 0.0000 0.0000  highest filled 0.1304  lowest empty 6.7931
at an edge   k = 0.0000 -0.3333 0.3333  highest filled 0.1307  lowest empty 7.0901
at an edge   k = 0.0000 0.0000 0.0000  highest filled 0.1303  lowest empty 6.7931
```

The gap is 6.7931 − 0.1309 = 6.6622 eV.

At a misfit of +2.0% the points were:

```
point 1
DAV:  11    -0.454562174597E+03   -0.12693E-05   -0.29757E-06  3392   0.147E-02
   1 F= -.45456217E+03 E0= -.45456217E+03  d E =-.717177E-23
  in kB     -48.37699   -47.24803   -24.34033    -0.64489    -0.08541     0.20642
  largest force 746.4 meV/Å
point 2
DAV:  12    -0.454855264255E+03    0.19713E-06   -0.52164E-06  3520   0.115E-02
   1 F= -.45485526E+03 E0= -.45485526E+03  d E =-.770334E-11
  in kB     -18.23316   -19.35429    -5.31769    -1.09423    -0.17244    -0.05832
  largest force 43.0 meV/Å
point 3
DAV:  12    -0.454866888484E+03   -0.16472E-05   -0.11169E-05  4848   0.146E-02
   1 F= -.45486689E+03 E0= -.45486689E+03  d E =-.194472E-44
  in kB     -15.23228   -16.89578    -3.34665    -0.69383     0.20951    -0.01198
  largest force 31.5 meV/Å
point 4
DAV:  10    -0.454867745165E+03   -0.24988E-05   -0.15332E-05  4704   0.136E-02
   1 F= -.45486775E+03 E0= -.45486775E+03  d E =-.670437E-44
  in kB     -15.27389   -16.88354    -2.99193    -0.60378     0.04372     0.05082
  largest force 27.4 meV/Å
point 5
DAV:   9    -0.454868222671E+03   -0.34222E-06   -0.14044E-06  2592   0.977E-03
   1 F= -.45486822E+03 E0= -.45486822E+03  d E =-.101816E-43
  in kB     -15.53104   -17.10066    -3.02098    -0.71043     0.00170     0.09472
  largest force 26.8 meV/Å
point 6
DAV:   7    -0.454868346840E+03    0.21644E-05   -0.25453E-05  5928   0.456E-02
   1 F= -.45486835E+03 E0= -.45486835E+03  d E =-.772069E-42
  in kB     -15.55794   -17.25638    -3.12236    -0.70636     0.03061     0.12376
  largest force 16.2 meV/Å
point 7
DAV:   7    -0.454868345693E+03   -0.12441E-05   -0.42276E-06  3056   0.199E-02
   1 F= -.45486835E+03 E0= -.45486835E+03  d E =-.169241E-41
  in kB     -15.34889   -17.08879    -3.14016    -0.74360     0.07066     0.10158
  largest force 13.1 meV/Å
point 8
DAV:   8    -0.454868044788E+03   -0.16153E-05   -0.51270E-06  3696   0.255E-02
   1 F= -.45486804E+03 E0= -.45486804E+03  d E =-.220214E-42
  in kB     -15.16051   -16.95600    -3.10674    -0.78884     0.06205     0.09805
  largest force 16.9 meV/Å
point 9
DAV:   8    -0.454868411377E+03   -0.73157E-06   -0.19119E-05  4704   0.338E-02
   1 F= -.45486841E+03 E0= -.45486841E+03  d E =-.152135E-41
  in kB     -15.48027   -17.22010    -3.27546    -0.76770     0.04177     0.08795
  largest force 8.2 meV/Å
```

The last point's cell, positions and forces are:

```
  volume of cell :      755.96
      direct lattice vectors                 reciprocal lattice vectors
     7.734463524 -0.000999874 -0.007459819     0.129305105  0.019531469  0.011540335
    -1.589047751 10.543806182 -0.040210381     0.000062396  0.095049946  0.051953157
    -0.062129773 -5.077843799  9.290150554     0.000104100  0.000427086  0.107875017

 POSITION                                       TOTAL-FORCE (eV/Angst)
 -----------------------------------------------------------------------------------
      5.05780      7.96843      2.22347        -0.000219     -0.002763      0.002683
      6.38339     -0.02356      0.43314         0.004039     -0.000912      0.000565
      0.47641      2.14126      8.31939        -0.007578      0.001796     -0.002707
     -0.25816     -3.23688      8.61396         0.001188      0.000734      0.000483
      3.27300      8.45599      0.08461        -0.000842      0.000294     -0.000268
      0.36772      5.01892      8.62432        -0.000560      0.000782      0.000495
      2.75425      5.33534      7.21743         0.000315     -0.001370      0.000522
      6.05535      3.02174      1.33527         0.000540     -0.000316      0.000268
      0.06533     -2.15455      5.29672         0.000894     -0.000382     -0.001789
     -0.38017      0.48792      8.99285         0.002520      0.002838     -0.001099
     -0.84618      3.24110      4.80012        -0.000124     -0.001545     -0.000488
      4.31944      1.53163      3.28523         0.000845     -0.000701      0.001568
      3.59592      6.24386      5.75131        -0.000557     -0.000543      0.001062
      2.36084      3.71745      0.74444        -0.001738     -0.006608      0.003452
      6.35429      2.64895      9.00544         0.000728      0.001916     -0.000869
      2.64929     -1.04966      3.31617        -0.002130      0.000787     -0.002173
      2.07164      3.70276      6.47470         0.000065     -0.001222     -0.002445
      0.24954      7.35184      3.87258         0.000223      0.002387     -0.001359
      5.27878      0.86223      7.71431         0.000843      0.001749      0.001262
      1.32668      5.72650      1.55973         0.002447     -0.001007     -0.000589
      5.65215     -2.05959      6.40840        -0.001628     -0.000540     -0.001476
      4.49658      3.00110      5.10766         0.000553     -0.003024      0.002318
      0.88911      4.98130      4.87817        -0.000119      0.000904      0.000476
      4.11289      7.80686      3.98491        -0.000610      0.000543     -0.000028
      2.45949     -1.63461      5.64162         0.000733      0.001576     -0.004695
      1.94832      0.45124      8.49068         0.003633     -0.006875     -0.000271
      1.56797      2.73146      4.39826         0.000969      0.001547     -0.003387
      5.36150      3.64671      2.94446        -0.000865     -0.002465      0.002541
      5.23291      4.57930      0.40690         0.002299      0.002297      0.001486
      4.02010      4.53148      8.21152        -0.002720      0.000889      0.002027
      4.00076      9.29829      1.57775        -0.000800      0.002715      0.003229
      3.02381     -4.15779      7.95741        -0.001707      0.002449      0.000588
      0.52515      0.34776      0.14310        -0.002528     -0.000448      0.000599
      5.86006      1.79575      0.05352        -0.003394     -0.001684      0.000237
      1.34139      3.49594      9.24237        -0.001022      0.004759     -0.001047
      0.06339      3.71063      1.36338        -0.001926      0.000460      0.000953
      5.66733      6.65171      6.85549        -0.000665      0.000160      0.000723
      0.39194     -1.54775      2.89211        -0.001118      0.001337      0.000284
      4.31618      6.82201      0.41829         0.003351      0.001855      0.000767
      5.80732      0.92859      5.00900         0.000600     -0.001322     -0.001490
     -0.16421      4.28488      6.91558        -0.000102     -0.004421      0.000731
      6.20048      6.41524      1.71490         0.003614      0.001521      0.000025
      0.65902     -1.62693      8.32907         0.000059     -0.002155      0.000604
      0.99733      0.01124      4.66994         0.001593     -0.000253     -0.002861
      0.47490      1.97145      6.48259         0.002096     -0.001512     -0.003321
      6.66002      1.65884      2.85189        -0.001944      0.000297     -0.000655
      5.61573      6.03878      4.57831         0.000408     -0.000123      0.001356
      5.41331      4.33446      6.58014        -0.000893     -0.000384      0.000547
      0.18958      6.76022      6.14984         0.000568     -0.000273      0.000659
      4.03346     -2.19455      8.41755         0.004162     -0.000195     -0.002723
      0.39528      7.80772      1.69178        -0.001255      0.000334      0.000179
      4.85800     -0.64808      3.56303         0.001677      0.001110     -0.001429
     -0.59257      5.11042      3.23709         0.000403      0.000446     -0.000888
      7.13658     -0.16951      6.53544        -0.000844      0.000693      0.000409
      5.66965      2.33675      4.05563         0.000664      0.002316      0.001256
      0.61128      3.43577      5.58936        -0.000670      0.001268      0.001209
      1.00860      4.64539      0.24532         0.000057      0.000760     -0.001056
      4.91539      7.34024      5.44260        -0.000295      0.000254      0.000735
      1.33459     -1.59870      4.34847        -0.000064     -0.000949      0.002384
      5.84405      6.12521      0.01703        -0.001266     -0.000683     -0.001155
      3.07906      1.07333      6.15039        -0.000328      0.001665      0.001644
      1.55773      1.30522      2.31411        -0.000716     -0.000206      0.000495
      3.15539      4.90863      3.38921        -0.000858     -0.000557     -0.000555
 -----------------------------------------------------------------------------------
    total drift:                                0.015866     -0.009491      0.034322
```

The levels, in eV, are:

```
on the mesh  k = 0.0000 0.0000 0.0000  highest filled -0.2371  lowest empty 6.2105
at an edge   k = 0.0000 -0.3333 0.3333  highest filled -0.2371  lowest empty 6.4969
at an edge   k = 0.0000 0.0000 0.0000  highest filled -0.2370  lowest empty 6.2104
```

The gap is 6.2104 − (-0.2370) = 6.4474 eV.

The stress that the unstrained cell keeps does work on any strain, which would favour one sign. So the strain energy is the energy less V₀ σ₀:ε, where ε is the whole strain of the relaxed cell. Together, the points are:

| misfit (%) | energy (meV/atom) | strain energy (meV/atom) | from the elastic tensor (meV/atom) | mean tension in the plane (GPa) | strain along the normal (%) | space group | gap (eV) |
| --- | --- | --- | --- | --- | --- | --- | --- |
| -2.0 | 2.28 | 2.26 | 2.07 | -1.588 | 1.46 | P1 | 6.662 |
| 0.0 | 0.00 | 0.00 | 0.00 | 0.000 | 0.00 | P1 | 6.572 |
| 2.0 | 1.93 | 1.95 | 2.07 | 1.321 | -1.39 | P1 | 6.447 |

The elastic tensor gives this plane a biaxial modulus M of 70.8 GPa, an energy of M e² per volume, and a strain along the normal of -0.72 e. The strain energies depart from that as the response stops being linear.

A strain can split a band edge or change which band it is, so the gap's slope is given for each side, from the unstrained point and the nearest other. For each 1% by which the misfit rises it is -45 meV when squeezed and -62 meV when stretched.

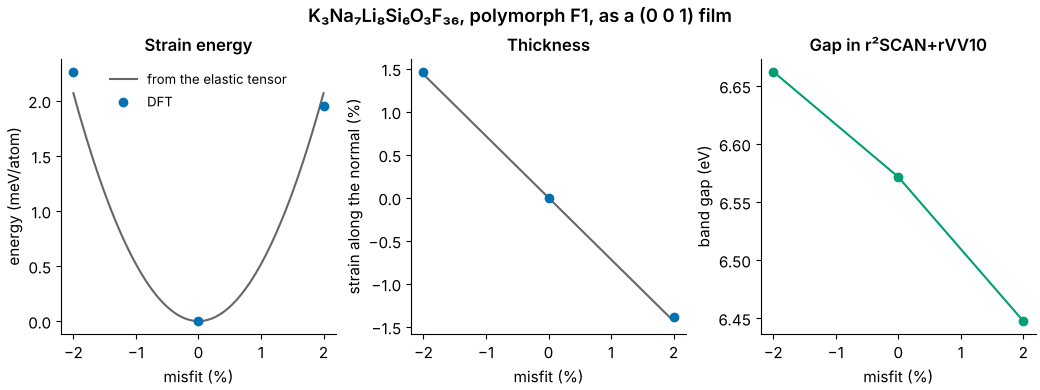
The strain energy of polymorph F1 when its (0 0 1) plane is stretched or squeezed equally in all directions (left), and its strain along the normal (middle) and its gap in DFT (right). The grey lines are what the elastic tensor predicts.

Between 4.99 and 10.04 GPa an atom of Li moves by 0.70 Å, so the structure has rearranged, and any fits, slopes and changes of lengths use only the points before that.

### How far to trust it

These runs follow this polymorph alone, in its own cell and symmetry, so they would miss most transitions. These gaps are those of r²SCAN+rVV10, which are usually too small, so their changes mean more than their sizes.

## Ideal strength of K3Na7Li8Si6O3F36, polymorph F1

The ideal strength is the highest stress that a perfect crystal bears before it gives way. A real one fails at its flaws far sooner, but the ideal strength sets the limit, and shows which bonds go first and whether shear or tension is the easier way to fail.

This polymorph has several orderings, and the values are for one of them: F1-1, 63 atoms in P1, standing for 87% of the weight at 300 K.

The settings and the unstrained structure are those of the elastic constants: VASP with plane waves up to 600 eV and r²SCAN+rVV10, in a cell of 63 atoms with a 3×2×2 k-mesh. There is no spin polarisation or spin–orbit coupling. A load is applied in steps, each to the last one's relaxed cell. One strain is imposed, and the other five and the atoms relax until those stresses match the unstrained cell's, to forces under 10 meV/Å, or 20 after eight points. A relaxation starts from a guess in the open learned potential PET-OMat, where that stays near the start. That guess could break a bond too soon, so where the stress falls by over 3% straight after its highest, the step is done again without it. A load ends once its stress has fallen by about 2% from its highest, or after twelve steps, or at a step that doesn't settle. So only the first peak is found, which may be a slip or a change of structure rather than a fracture. The first pull is across the most widely spaced planes. The shear slides the most widely spaced planes along their shortest repeat, in one sense only. The cell keeps whatever symmetry the load leaves it, so a weaker way of failing that breaks that symmetry, or needs a larger cell, would be missed. The numbers of k-points and of points in the Fourier grids stay as they were, so along a stretch the k-mesh gets finer and the grids coarser.

For each point the listings have VASP's last cycle, its energy in eV and its stress, and then the largest force. The stress is in kbar, in the order xx, yy, zz, xy, yz, zx, and is positive in compression. In the tables it is multiplied by −0.1 and resolved on the load. It is the true stress, and the strain is the engineering one. Normal stresses first have the finite basis's offset taken off, which is 0.338 GPa, with tension positive, times the unstrained volume over the cell's own. The unstrained cell keeps a stress of -0.026 -0.005 -0.021 -0.001 -0.013 0.008 GPa, with tension positive and in the order xx, yy, zz, yz, xz, xy. Indices are the conventional cell's, and Cartesian directions refer to the frame that has x along a. The unstrained cell's last point was:

```
DAV:  14    -0.454990248195E+03   -0.17193E-07   -0.47373E-10  2168   0.139E-04
   1 F= -.45499025E+03 E0= -.45499025E+03  d E =-.646075E-21
  in kB      -3.11976    -3.32858    -3.16634    -0.08166     0.01014     0.12613
```

Gaps are followed on the k-mesh alone, whose points are in the calculated cell's reciprocal vectors, so the true one may be smaller.

The levels, in eV, are:

```
on the mesh  k = 0.0000 0.5000 0.5000  highest filled -0.0704  lowest empty 7.0225
on the mesh  k = 0.0000 0.0000 0.0000  highest filled -0.0706  lowest empty 6.5011
```

The gap is 6.5011 − (-0.0704) = 6.5715 eV.

### The pull across (0 0 1)

In Cartesian axes the pull is along (0.00, 0.00, 1.00). Each step adds a strain of 4% to the last cell.

Step 1:

```
point 1
DAV:  11    -0.454381937557E+03    0.86671E-07   -0.47196E-06  3624   0.177E-02
   1 F= -.45438194E+03 E0= -.45438194E+03  d E =-.570741E-27
  in kB     -23.68410   -23.98923   -66.74489     0.32220    -1.00003    -0.16870
  largest force 1007.7 meV/Å
point 2
DAV:  12    -0.454773613581E+03   -0.39363E-06   -0.16297E-05  5304   0.233E-02
   1 F= -.45477361E+03 E0= -.45477361E+03  d E =-.151792E-37
  in kB      -3.87199    -4.04309   -25.36828    -0.15373     0.58226     0.11656
  largest force 99.5 meV/Å
point 3
DAV:  12    -0.454775183440E+03    0.57106E-06   -0.76461E-06  4056   0.304E-02
   1 F= -.45477518E+03 E0= -.45477518E+03  d E =-.260720E-36
  in kB      -2.42859    -3.23258   -24.52926     0.36442    -0.19844     0.30783
  largest force 146.8 meV/Å
point 4
DAV:  11    -0.454784325538E+03    0.15690E-05   -0.15528E-05  4848   0.228E-02
   1 F= -.45478433E+03 E0= -.45478433E+03  d E =-.105249E-11
  in kB      -3.40339    -3.40877   -24.98992    -0.23986    -0.39014     0.08498
  largest force 80.9 meV/Å
point 5
DAV:  12    -0.454788695211E+03    0.11573E-06   -0.37400E-06  2896   0.101E-02
   1 F= -.45478870E+03 E0= -.45478870E+03  d E =-.201729E-33
  in kB      -3.16909    -3.35944   -24.78669    -0.07630    -0.00824     0.15995
  largest force 26.5 meV/Å
point 6
DAV:   8    -0.454789317331E+03   -0.27554E-05   -0.98012E-06  4440   0.216E-02
   1 F= -.45478932E+03 E0= -.45478932E+03  d E =-.541007E-31
  in kB      -3.07259    -3.36236   -24.54899    -0.07333    -0.03620     0.13691
  largest force 20.2 meV/Å
point 7
DAV:   9    -0.454789729005E+03    0.19123E-05   -0.98967E-06  4200   0.323E-02
   1 F= -.45478973E+03 E0= -.45478973E+03  d E =-.463861E-30
  in kB      -3.09562    -3.38849   -24.29349    -0.07013    -0.12513     0.19124
  largest force 24.5 meV/Å
point 8
DAV:   7    -0.454789992115E+03   -0.10870E-05   -0.20942E-05  5312   0.381E-02
   1 F= -.45478999E+03 E0= -.45478999E+03  d E =-.551066E-30
  in kB      -3.12210    -3.33508   -24.14795    -0.08798    -0.08341     0.21593
  largest force 19.0 meV/Å
point 9
DAV:  12    -0.454762616974E+03    0.23373E-05   -0.17726E-06  3416   0.186E-02
   1 F= -.45476262E+03 E0= -.45476262E+03  d E =-.565600E-33
  in kB      -3.23118    -3.33711   -22.66959    -0.16841     0.13397     0.52930
  largest force 146.8 meV/Å
point 10
DAV:  14    -0.454789765344E+03   -0.92016E-06   -0.37064E-06  3008   0.144E-02
   1 F= -.45478977E+03 E0= -.45478977E+03  d E =-.251143E-30
  in kB      -3.04411    -3.13033   -23.85475    -0.09789    -0.05477     0.21587
  largest force 34.8 meV/Å
point 11
DAV:   7    -0.454790245032E+03    0.24772E-06   -0.10393E-05  4048   0.320E-02
   1 F= -.45479025E+03 E0= -.45479025E+03  d E =-.542896E-31
  in kB      -3.04964    -3.20902   -23.81706    -0.12058    -0.05172     0.23158
  largest force 20.1 meV/Å
point 12
DAV:  12    -0.454773447135E+03    0.18317E-05   -0.14741E-05  4928   0.230E-02
   1 F= -.45477345E+03 E0= -.45477345E+03  d E =-.153918E-41
  in kB      -3.72768    -4.41171   -24.50055    -0.18822    -0.13234     0.30564
  largest force 156.2 meV/Å
point 13
DAV:  10    -0.454790280052E+03    0.23661E-06   -0.27920E-05  5816   0.417E-02
   1 F= -.45479028E+03 E0= -.45479028E+03  d E =-.228605E-33
  in kB      -2.82798    -3.10111   -23.72368    -0.10202    -0.07978     0.23173
  largest force 26.2 meV/Å
point 14
DAV:   9    -0.454790522999E+03    0.83068E-06   -0.36543E-06  2680   0.178E-02
   1 F= -.45479052E+03 E0= -.45479052E+03  d E =-.242653E-31
  in kB      -3.23486    -3.53138   -24.16512    -0.09147    -0.04872     0.22831
  largest force 18.8 meV/Å
```

The last point's cell, positions and forces are:

```
  volume of cell :      750.34
      direct lattice vectors                 reciprocal lattice vectors
     7.494577637  0.013844593  0.005296375     0.133385678  0.019794057  0.010694260
    -1.519748454 10.238200786  0.005343594    -0.000214819  0.097616048  0.048811450
    -0.058342795 -4.887025611  9.773108394    -0.000072169 -0.000064100  0.102289107

 POSITION                                       TOTAL-FORCE (eV/Angst)
 -----------------------------------------------------------------------------------
      4.86538      7.69881      2.39352         0.000082      0.008337      0.003892
      6.18189     -0.07366      0.48551         0.000812     -0.002049      0.001619
      0.40767      2.21562      8.71219        -0.011646     -0.001656      0.002965
      7.17843     -3.16385      9.05418        -0.003471      0.007959      0.003324
      3.18588      8.19326      0.10439        -0.001210     -0.003799      0.002583
      0.32845      4.96419      9.05591        -0.002573     -0.013260      0.002582
      2.68449      5.23706      7.68309        -0.005303     -0.006554     -0.006760
      5.86734      2.91096      1.52260         0.000392      0.002375      0.001684
      0.11365     -2.06420      5.52431         0.001840     -0.000106     -0.000810
     -0.27401      0.57462      9.52985         0.006785     -0.010823      0.001978
     -0.81366      3.14133      5.11203         0.001772      0.000615      0.000228
      4.14573      1.53248      3.49641        -0.000681     -0.000099     -0.002909
      3.46753      6.08175      6.13302        -0.000818      0.001108     -0.000766
      2.35878      3.52255      0.89311        -0.006609      0.008669      0.002560
      6.13759      2.69753      9.56347         0.001089     -0.000439     -0.000376
      2.54470     -0.97923      3.33548        -0.000779      0.001810     -0.000708
      2.06070      3.62381      6.85348         0.000217      0.000946     -0.001325
      0.24690      7.13279      3.97892         0.001071      0.001205     -0.000997
      5.14888      0.88133      8.24670         0.002862     -0.000057     -0.000799
      1.46005      5.63723      1.57682         0.002903     -0.011482     -0.007646
      5.44215     -1.88660      6.62732        -0.000570      0.002443     -0.000565
      4.29165      2.97969      5.33431         0.001174     -0.000909     -0.000797
      0.87735      4.90249      5.24276        -0.000556      0.000415     -0.001692
      3.98902      7.54814      4.27538        -0.000923      0.000979     -0.002070
      2.52225     -1.56565      5.66474        -0.000404      0.000235     -0.001263
      2.05610      0.33203      8.98451        -0.009361     -0.007901      0.014332
      1.58761      2.67079      4.74735         0.000253     -0.000481     -0.001595
      5.23627      3.61366      3.18062        -0.000070     -0.000320     -0.001435
      5.12797      4.41240      0.47881         0.001684      0.000565      0.000782
      3.94842      4.45789      8.70467         0.001513      0.000791      0.001365
      3.81409      8.99640      1.68260         0.000679     -0.000153      0.000993
      2.89099     -3.92823      8.31038        -0.000745     -0.000792      0.002370
      0.51825      0.33013      0.21730         0.000996      0.000123      0.000426
      5.63231      1.72455      0.18140        -0.001386     -0.000562      0.001585
      1.30475      3.48793      9.67511         0.002172     -0.000428      0.000887
      0.08734      3.68071      1.52136         0.009402      0.002686     -0.007414
      5.50594      6.57090      7.25902         0.001241      0.001377      0.002069
      0.26035     -1.46044      3.08006        -0.001128      0.001819     -0.000562
      4.15382      6.59603      0.48889         0.002091      0.000603     -0.000987
      5.55632      0.88686      5.28044         0.000505     -0.000679     -0.001056
     -0.18261      4.15971      7.28129         0.000507      0.001138     -0.000642
      6.04233      6.25658      1.80929         0.001138      0.001850     -0.004268
      0.64894     -1.62015      8.95747         0.001926      0.011642      0.009233
      1.00016      0.08315      4.81938         0.000334     -0.000036     -0.001835
      0.48485      1.88367      6.84830         0.001312      0.000494     -0.000941
      6.48047      1.60379      3.13337         0.001653      0.000311     -0.002069
      5.49098      5.82957      4.99514        -0.001423     -0.000781      0.000196
      5.16364      4.24735      6.89265        -0.000179      0.000148      0.000987
      0.25710      6.67416      6.47336         0.001660     -0.000286      0.000183
      3.82154     -2.04248      9.06131        -0.000263      0.001222     -0.005023
      0.40814      7.68294      1.73100         0.000760      0.002117      0.001548
      4.73213     -0.62096      3.69302         0.001052      0.001595     -0.001377
     -0.53559      5.02649      3.47606        -0.005170      0.000562      0.000235
      6.90106     -0.11204      6.86212        -0.000616      0.000278      0.001290
      5.47777      2.30228      4.31566         0.000369      0.000070     -0.000328
      0.61921      3.35070      5.93433        -0.000056     -0.000174     -0.001212
      1.06288      4.50627      0.33216         0.001688      0.001219     -0.002638
      4.77711      7.17087      5.77801         0.001041     -0.000089     -0.001201
      1.30370     -1.51711      4.45917         0.002135      0.000715      0.001194
      5.69083      5.96463      0.08628        -0.001961     -0.001194      0.001504
      3.04293      0.98102      6.52465         0.002777     -0.001240      0.000448
      1.52987      1.36467      2.46431        -0.000056     -0.001195     -0.000755
      3.03543      4.85599      3.68082        -0.001930     -0.000876     -0.000218
 -----------------------------------------------------------------------------------
    total drift:                               -0.040485     -0.042844     -0.019855
```

The levels, in eV, are:

```
on the mesh  k = 0.0000 0.5000 0.5000  highest filled -0.1454  lowest empty 6.8000
on the mesh  k = 0.0000 0.0000 0.0000  highest filled -0.1458  lowest empty 6.2831
```

The gap is 6.2831 − (-0.1454) = 6.4285 eV.

Step 2:

```
point 1
DAV:  11    -0.453822317779E+03    0.21529E-05   -0.56314E-06  3688   0.206E-02
   1 F= -.45382232E+03 E0= -.45382232E+03  d E =-.626824E-28
  in kB     -22.90049   -23.20125   -83.27556     0.19728    -0.91199    -0.04105
  largest force 969.0 meV/Å
point 2
DAV:  13    -0.454224909526E+03    0.29356E-05   -0.56567E-06  3688   0.160E-02
   1 F= -.45422491E+03 E0= -.45422491E+03  d E =-.312688E-41
  in kB      -3.31094    -3.56772   -41.39401    -0.02678     0.25415     0.10438
  largest force 88.3 meV/Å
point 3
DAV:  13    -0.454239375173E+03    0.48083E-06   -0.56815E-06  3448   0.194E-02
   1 F= -.45423938E+03 E0= -.45423938E+03  d E =-.551652E-38
  in kB      -3.70520    -3.75841   -42.04050     0.07765    -0.32303     0.09088
  largest force 55.6 meV/Å
point 4
DAV:  11    -0.454244358734E+03    0.15102E-05   -0.12399E-05  4856   0.194E-02
   1 F= -.45424436E+03 E0= -.45424436E+03  d E =-.162746E-38
  in kB      -3.35719    -3.67062   -41.98048    -0.01787    -0.50542     0.16875
  largest force 97.8 meV/Å
point 5
DAV:  11    -0.454249311644E+03    0.71285E-06   -0.16123E-05  5096   0.196E-02
   1 F= -.45424931E+03 E0= -.45424931E+03  d E =-.108848E-36
  in kB      -3.11593    -3.48939   -41.08152    -0.13016    -0.32786     0.20880
  largest force 49.9 meV/Å
point 6
DAV:  12    -0.454249736485E+03    0.24908E-05   -0.18135E-06  2920   0.127E-02
   1 F= -.45424974E+03 E0= -.45424974E+03  d E =-.316938E-32
  in kB      -3.02514    -3.41278   -39.49163    -0.21196     0.11038     0.26269
  largest force 42.0 meV/Å
point 7
DAV:   9    -0.454252101437E+03   -0.75206E-06   -0.79468E-06  3608   0.253E-02
   1 F= -.45425210E+03 E0= -.45425210E+03  d E =-.818598E-30
  in kB      -3.11455    -3.52180   -38.96683    -0.16397    -0.01665     0.43737
  largest force 31.4 meV/Å
point 8
DAV:  11    -0.454252867530E+03    0.97440E-06   -0.32006E-06  2960   0.206E-02
   1 F= -.45425287E+03 E0= -.45425287E+03  d E =-.400128E-32
  in kB      -3.06964    -3.11581   -39.46906     0.05472    -0.22292     0.37910
  largest force 38.0 meV/Å
point 9
DAV:   8    -0.454252974866E+03   -0.24991E-05   -0.18680E-05  4936   0.368E-02
   1 F= -.45425297E+03 E0= -.45425297E+03  d E =-.444397E-33
  in kB      -3.22214    -3.25051   -39.89279    -0.04916    -0.25971     0.33261
  largest force 31.1 meV/Å
point 10
DAV:  10    -0.454253524439E+03   -0.97842E-06   -0.10571E-05  3976   0.155E-02
   1 F= -.45425352E+03 E0= -.45425352E+03  d E =-.271622E-31
  in kB      -3.07850    -3.28112   -39.50496    -0.14748    -0.14923     0.34267
  largest force 32.1 meV/Å
point 11
DAV:   7    -0.454253829590E+03    0.17187E-05   -0.13764E-05  4520   0.341E-02
   1 F= -.45425383E+03 E0= -.45425383E+03  d E =-.240716E-31
  in kB      -2.94481    -3.20978   -39.27774    -0.07888    -0.05205     0.35243
  largest force 17.9 meV/Å
```

The last point's cell, positions and forces are:

```
  volume of cell :      765.30
      direct lattice vectors                 reciprocal lattice vectors
     7.417928315  0.045125053 -0.041549714     0.134752718  0.019376952  0.011080341
    -1.461354357 10.139190867  0.041051030    -0.000337031  0.098389606  0.046685350
    -0.142016888 -4.817331879 10.151525544     0.000552899 -0.000318562  0.098363926

 POSITION                                       TOTAL-FORCE (eV/Angst)
 -----------------------------------------------------------------------------------
      4.84092      7.67089      2.51715         0.000843     -0.002427      0.017741
      6.10727     -0.06156      0.48769         0.001564     -0.008838     -0.003833
      0.35459      2.22061      9.03416         0.004693      0.003700     -0.002748
      6.94368     -3.13861      9.37297        -0.005170     -0.005400      0.000511
      3.20226      8.15834      0.05181         0.002907     -0.000777      0.000162
      0.26598      4.96247      9.39773        -0.007819      0.003375      0.000545
      2.60949      5.27383      7.97124        -0.002043      0.000471     -0.001073
      5.83821      2.95466      1.61090         0.008813      0.003327     -0.007329
      0.09932     -2.05687      5.67359        -0.001948      0.000612      0.003379
     -0.23950      0.64176     10.01747         0.000615     -0.000282      0.001793
     -0.82615      3.08723      5.34207        -0.000262     -0.000197      0.001889
      4.04903      1.57418      3.63520        -0.001751      0.002639     -0.000314
      3.39354      6.09352      6.36021        -0.002450      0.000443      0.002697
      2.35266      3.43388      1.12651         0.002252     -0.000219      0.002673
      6.02524      2.73112      9.75765        -0.000389     -0.001024      0.002370
      2.48050     -0.96410      3.41762         0.003231      0.002374     -0.005245
      2.02653      3.65413      7.11093        -0.001330      0.002196      0.000370
      0.18865      7.05872      4.03032         0.001268     -0.007050     -0.001961
      5.18750      0.78807      8.52096        -0.004724     -0.004391     -0.002011
      1.62934      5.65171      1.60296        -0.001205      0.003703      0.009528
      5.31746     -1.74359      6.64900        -0.003551      0.005409      0.006076
      4.20823      2.98762      5.50748        -0.002004      0.000913      0.001859
      0.82541      4.88640      5.46623        -0.001252      0.000007      0.002154
      3.97346      7.44230      4.40391        -0.003173      0.004043     -0.010114
      2.51739     -1.63523      5.72338         0.003984      0.003500      0.007672
      2.05375      0.11296      9.41601         0.010144      0.003468     -0.000894
      1.57274      2.64796      5.02077         0.000199      0.000695     -0.004897
      5.15530      3.64378      3.33589         0.000813     -0.001089      0.002254
      5.15331      4.40727      0.48013        -0.001949     -0.004029      0.000413
      3.86923      4.54658      9.04108         0.001260     -0.000742     -0.002680
      3.78385      8.88736      1.70274        -0.001357      0.006310     -0.004421
      2.75607     -3.81610      8.59689         0.002690      0.000945     -0.000729
      0.50815      0.28638      0.23105         0.001554      0.002043     -0.002262
      5.55637      1.73288      0.27883        -0.000423      0.003765     -0.002841
      1.24366      3.49451     10.00072         0.000815     -0.002195     -0.000818
      0.10853      3.79667      1.77139        -0.005003     -0.004449      0.003447
      6.85842     -3.47299      7.47658         0.001427     -0.001935      0.003690
      0.16488     -1.35623      3.24553        -0.007026      0.000062     -0.008755
      4.13307      6.54472      0.24170        -0.001058     -0.002334     -0.002069
      5.44412      0.88513      5.40382         0.002956     -0.001356      0.003447
     -0.22942      4.15938      7.51360        -0.002201     -0.000767      0.003695
      5.94856      6.34682      1.74521         0.005349      0.000501      0.005054
      0.49841     -1.67444      9.63418         0.000647     -0.008437     -0.009118
      1.01897      0.08624      5.00715        -0.002735      0.011267      0.002876
      0.47711      1.88323      7.13732         0.000735      0.000689     -0.001716
      6.38240      1.63024      3.27618        -0.002108      0.000271     -0.000353
      5.44026      5.76218      5.29209         0.000470      0.000372     -0.002725
      5.01929      4.24282      7.14734        -0.003662     -0.002859      0.001417
      0.22836      6.62708      6.75292        -0.002537     -0.003280      0.000074
      3.60445     -1.97635      9.59786         0.000496     -0.000510      0.000604
      0.46324      7.64254      1.74696         0.000049     -0.004253     -0.004109
      4.68733     -0.58127      3.73188        -0.000039     -0.000085     -0.001674
     -0.60230      5.02429      3.66805         0.000119     -0.001704      0.001382
      6.80288     -0.04714      6.92588        -0.001974      0.001845     -0.003492
      5.38221      2.32334      4.46910        -0.000728      0.001741     -0.001396
      0.58914      3.34099      6.18195         0.000698      0.001126     -0.001903
      1.11241      4.45257      0.48184        -0.004284      0.001891      0.001358
      4.71503      7.15423      5.96058         0.006427     -0.002405      0.002095
      1.26442     -1.50972      4.57239         0.002762     -0.000695     -0.000014
      5.69654      5.94235      0.00338         0.003254      0.000663      0.002365
      3.03567      0.90870      6.78362         0.000107      0.000526     -0.003865
      1.46169      1.37013      2.62191         0.002033      0.000189     -0.001045
      2.92687      4.82926      3.88506         0.000982     -0.001352      0.000811
 -----------------------------------------------------------------------------------
    total drift:                               -0.009813     -0.019203      0.008402
```

The levels, in eV, are:

```
on the mesh  k = 0.0000 0.5000 0.5000  highest filled -0.1705  lowest empty 6.5269
on the mesh  k = 0.0000 0.0000 0.0000  highest filled -0.1713  lowest empty 6.0325
```

The gap is 6.0325 − (-0.1705) = 6.2030 eV.

Step 3:

```
point 1
DAV:  11    -0.453017356590E+03    0.10803E-06   -0.53164E-06  3624   0.264E-02
   1 F= -.45301736E+03 E0= -.45301736E+03  d E =-.599945E-30
  in kB     -21.99609   -21.95100   -94.32167     0.04444    -0.86589     0.23803
  largest force 909.1 meV/Å
point 2
DAV:  14    -0.453433080644E+03    0.14768E-05   -0.33544E-06  3328   0.133E-02
   1 F= -.45343308E+03 E0= -.45343308E+03  d E =-.246134E-36
  in kB      -2.67709    -3.09170   -50.89866    -0.16517     0.07106     0.01565
  largest force 107.3 meV/Å
point 3
DAV:  11    -0.453453410910E+03    0.30065E-05   -0.54802E-06  3536   0.206E-02
   1 F= -.45345341E+03 E0= -.45345341E+03  d E =-.218583E-31
  in kB      -3.75706    -4.05050   -52.56999     0.12281    -0.32319     0.11851
  largest force 112.9 meV/Å
point 4
DAV:  12    -0.453470145689E+03    0.23392E-05   -0.32022E-06  3328   0.170E-02
   1 F= -.45347015E+03 E0= -.45347015E+03  d E =-.587765E-30
  in kB      -5.55705    -5.45781   -54.28226     0.34109    -0.67259     0.25209
  largest force 274.6 meV/Å
point 5
DAV:  13    -0.453491804351E+03    0.17568E-05   -0.20652E-05  5216   0.354E-02
   1 F= -.45349180E+03 E0= -.45349180E+03  d E =-.397607E-30
  in kB      -5.06012    -5.00857   -52.80540     0.13209    -0.55805     0.44190
  largest force 222.4 meV/Å
point 6
DAV:  14    -0.453524206460E+03   -0.14209E-05   -0.80877E-06  3712   0.170E-02
   1 F= -.45352421E+03 E0= -.45352421E+03  d E =-.216044E-28
  in kB      -3.03989    -3.04324   -47.91022    -0.09139    -0.19987     0.44354
  largest force 70.4 meV/Å
point 7
DAV:  14    -0.453543706905E+03    0.13244E-05   -0.17039E-06  2816   0.135E-02
   1 F= -.45354371E+03 E0= -.45354371E+03  d E =-.563268E-28
  in kB      -4.44622    -4.69554   -47.54799    -0.00073    -0.51886     0.12868
  largest force 248.6 meV/Å
point 8
DAV:  14    -0.453534921748E+03    0.23736E-05   -0.83486E-06  3440   0.328E-02
   1 F= -.45353492E+03 E0= -.45353492E+03  d E =-.273287E-45
  in kB      -5.19652    -3.58615   -45.42405     0.03371    -0.84594     0.81604
  largest force 274.6 meV/Å
point 9
DAV:  12    -0.453558015205E+03    0.26552E-05   -0.34352E-06  3400   0.164E-02
   1 F= -.45355802E+03 E0= -.45355802E+03  d E =-.147979E-28
  in kB      -1.75064    -2.76513   -45.82294     0.00311     0.16361     0.62013
  largest force 72.5 meV/Å
point 10
DAV:  12    -0.453565418600E+03    0.13168E-05   -0.24611E-06  2624   0.184E-02
   1 F= -.45356542E+03 E0= -.45356542E+03  d E =-.750648E-34
  in kB      -4.38115    -3.79939   -47.37052    -0.05426    -0.46663     0.55363
  largest force 154.3 meV/Å
point 11
DAV:  13    -0.453570371773E+03   -0.17612E-05   -0.69171E-06  3408   0.135E-02
   1 F= -.45357037E+03 E0= -.45357037E+03  d E =-.672973E-33
  in kB      -5.80803    -5.30466   -48.70638     0.20355    -0.60721     0.28903
  largest force 161.8 meV/Å
point 12
DAV:  10    -0.453579022975E+03   -0.13115E-05   -0.14922E-05  4928   0.180E-02
   1 F= -.45357902E+03 E0= -.45357902E+03  d E =-.114469E-35
  in kB      -3.84788    -4.01742   -46.85453    -0.32821    -0.29967     0.80716
  largest force 78.2 meV/Å
point 13
DAV:  12    -0.453574076739E+03   -0.76266E-06   -0.64792E-06  3848   0.126E-02
   1 F= -.45357408E+03 E0= -.45357408E+03  d E =-.187659E-30
  in kB      -2.52133    -3.80458   -45.28528     0.52331    -0.21574     0.75008
  largest force 356.5 meV/Å
point 14
DAV:  12    -0.453583497123E+03    0.22273E-05   -0.14345E-06  2744   0.985E-03
   1 F= -.45358350E+03 E0= -.45358350E+03  d E =-.254124E-36
  in kB      -2.13098    -2.47968   -45.18223    -0.15438    -0.13585     0.37643
  largest force 124.4 meV/Å
point 15
DAV:  10    -0.453588861240E+03   -0.27234E-06   -0.45455E-06  3280   0.101E-02
   1 F= -.45358886E+03 E0= -.45358886E+03  d E =-.160370E-35
  in kB      -2.66932    -3.28296   -45.66130    -0.03370    -0.10933     0.35231
  largest force 111.6 meV/Å
point 16
DAV:  11    -0.453593126205E+03    0.22169E-05   -0.66048E-06  3296   0.169E-02
   1 F= -.45359313E+03 E0= -.45359313E+03  d E =-.886491E-40
  in kB      -3.70463    -3.83374   -46.15533     0.06602    -0.51854     0.72057
  largest force 158.5 meV/Å
point 17
DAV:  11    -0.453596027843E+03   -0.16878E-05   -0.49507E-06  3408   0.234E-02
   1 F= -.45359603E+03 E0= -.45359603E+03  d E =-.541553E-12
  in kB      -4.51882    -5.00508   -46.83594     0.15831    -0.49148     0.33791
  largest force 268.8 meV/Å
point 18
DAV:  10    -0.453598375941E+03    0.42215E-06   -0.16377E-06  2832   0.963E-03
   1 F= -.45359838E+03 E0= -.45359838E+03  d E =-.121685E-12
  in kB      -2.54668    -3.37313   -45.91108    -0.19709    -0.09215     0.94378
  largest force 157.0 meV/Å
```

The last point's cell, positions and forces are:

```
  volume of cell :      771.64
      direct lattice vectors                 reciprocal lattice vectors
     7.319751824  0.007156378 -0.157249690     0.136866655  0.020269223  0.012559657
    -1.492832751  9.975273794  0.169429685     0.000845384  0.099628996  0.043885514
    -0.279166026 -4.626659960 10.508831957     0.002034385 -0.001302978  0.094638443

 POSITION                                       TOTAL-FORCE (eV/Angst)
 -----------------------------------------------------------------------------------
      4.86401      7.68960      2.69338        -0.021318      0.012913     -0.009924
      5.91256      0.03402      0.70870         0.000969      0.014863     -0.007063
      0.25523      2.40010      9.29100         0.008497      0.004370     -0.033692
      6.50991     -3.07481      9.67630        -0.021858     -0.001386      0.023657
      3.11888      8.04738      0.10982        -0.000444     -0.004256      0.014069
      0.19368      5.33793     10.23537        -0.003780     -0.028360     -0.015552
      2.39614      5.34731      8.42805        -0.017510      0.002808     -0.015318
      5.67858      2.99041      1.68586        -0.009620      0.029586     -0.011742
      0.08137     -2.02911      5.88619         0.028908      0.005803      0.013325
     -0.39568      0.97107     10.56567        -0.043679      0.082724     -0.001648
     -0.56728      2.91109      5.27963        -0.010848     -0.000255     -0.009735
      3.86110      1.51248      4.00033        -0.000435     -0.004904     -0.001941
      3.25352      5.96033      6.69576        -0.005090      0.005392     -0.000122
      2.11561      3.22465      1.08442         0.058654     -0.032637      0.004374
      5.68795      2.62007      9.21481        -0.042654     -0.117849      0.094585
      2.20839     -1.03977      3.32930        -0.005960      0.010054      0.007891
      1.92010      3.70509      7.52852         0.008690      0.002355      0.003498
     -0.57571      6.98845      3.84181        -0.006626     -0.002608      0.000756
      5.07032      0.28855      8.84345        -0.017874      0.048367      0.069310
      1.78709      5.52965      1.56745         0.034567      0.062054      0.035383
      5.15889     -1.69323      6.67586        -0.001541      0.008009      0.005954
      4.42241      2.90711      5.84181        -0.006599     -0.005469      0.001319
      0.86751      4.84690      5.67203        -0.007499     -0.002333      0.004429
      3.85739      7.19741      4.64657        -0.006642     -0.001352     -0.019247
      2.47902     -2.17091      5.38391        -0.012183     -0.029859     -0.016243
      1.71728      0.07035      9.71902         0.043274     -0.012179     -0.012660
      1.81452      2.64120      5.43846        -0.008419      0.001599     -0.004463
      4.97658      3.55899      3.51179        -0.006635      0.002522     -0.003382
      4.98599      4.61392      0.70184         0.056925      0.087037     -0.089834
      3.65343      4.77636      9.60244        -0.000048      0.000770     -0.001522
      3.53365      8.66067      1.88176        -0.000578     -0.012772     -0.003871
      2.57509     -3.52632      8.89621        -0.002722     -0.004694     -0.009626
      0.43598      0.36969      0.44715        -0.000355      0.004553     -0.010193
      5.31969      1.78561      0.36276        -0.001201      0.001561      0.006722
      0.99975      3.68777     10.39276         0.018565     -0.013604     -0.009318
      0.03803      3.93155      1.98067        -0.047875     -0.003451      0.020882
      6.70148     -3.32290      7.68146         0.000177      0.007792     -0.001308
     -0.14900     -0.90721      3.65384        -0.002229      0.048957      0.003763
      3.65832      1.81483     10.04462        -0.000991      0.006403     -0.017438
      5.51420      0.75802      5.47788         0.003029      0.001391      0.007639
     -0.39241      4.09166      7.53424         0.013525     -0.000005      0.007974
      5.60563      6.93742      1.15240        -0.000974     -0.031753     -0.040815
     -0.07665     -1.42947     10.15567        -0.057802     -0.086552     -0.042307
      1.35328     -0.02888      5.34136         0.040433     -0.011472      0.012122
      0.46015      1.85518      7.37305         0.012038      0.002155     -0.012372
      6.07170      1.52434      3.19568         0.008740      0.000383      0.000433
      5.31901      5.57930      5.67528         0.005373      0.006010     -0.002755
      4.74952      4.15751      7.71204         0.001527     -0.011045     -0.012712
      0.07352      6.42292      7.10481        -0.008500      0.005074      0.002760
      3.40227     -1.61752      9.95813         0.008746     -0.002912      0.000247
      0.49985      7.41904      1.75269         0.023265     -0.029748     -0.011106
      4.44966     -0.70363      3.89655         0.014285      0.012551     -0.013348
     -0.66562      4.86532      4.05670         0.012722     -0.011503      0.015237
     -0.57695     -0.15300      7.29100        -0.001937      0.007912     -0.002709
      5.33629      2.20060      4.59114         0.000069      0.001966      0.004225
      0.61327      3.29373      6.40156        -0.010314      0.002022      0.032273
      0.98048      4.40390      0.55005         0.032970     -0.016091      0.032568
      4.55587      7.00098      6.23364         0.005133     -0.005564      0.013869
      1.11090     -1.52973      4.63446        -0.024581      0.032067      0.007656
      5.26541      1.28324     10.24027        -0.003896     -0.001950      0.008567
      3.10001      0.97124      7.11906        -0.008313     -0.007471     -0.010805
      1.31927      1.46950      3.00254        -0.006618     -0.012150     -0.003594
      2.88262      4.78798      4.12461        -0.004933     -0.015838      0.002875
 -----------------------------------------------------------------------------------
    total drift:                                0.001534      0.008282     -0.013129
```

The levels, in eV, are:

```
on the mesh  k = 0.0000 0.0000 0.0000  highest filled -0.0847  lowest empty 5.8680
```

The gap is 5.8680 − (-0.0847) = 5.9527 eV.

The table follows the longest of each kind of bond that the unstrained crystal has, which are the contacts within 1.2 times an atom's nearest distance and under 1 Å longer than the sum of the covalent radii, or else under 1.1 times that sum, counting only a cation's distances to anions. Together, the steps are:

| strain (%) | stress (GPa) | energy (meV/atom) | volume (Å³/atom) | space group | gap on the mesh (eV) | longest K–F (Å) | longest Li–F (Å) | longest Li–O (Å) | longest Na–F (Å) | longest Na–O (Å) | longest Si–F (Å) | longest Si–O (Å) |
| --- | --- | --- | --- | --- | --- | --- | --- | --- | --- | --- | --- | --- |
| 0.00 | -0.021 | 0.00 | 11.696 | P1 | 6.572 | 3.058 | 2.123 | 1.964 | 2.674 | 2.577 | 1.763 | 1.700 |
| 4.00 | 2.085 | 3.17 | 11.910 | P1 | 6.428 | 3.163 | 2.163 | 1.956 | 2.928 | 2.782 | 1.783 | 1.697 |
| 8.16 | 3.603 | 11.69 | 12.148 | P1 | 6.203 | 3.144 | 2.196 | 1.953 | 3.418 | 3.160 | 1.806 | 1.694 |
| 12.51 | 4.269 | 22.09 | 12.248 | P1 | 5.953 | 3.643 | 3.032 | 2.023 | 3.724 | 3.501 | 1.779 | 1.696 |

At step 3 the atoms were still moving when the relaxation stopped, with a force of 157 meV/Å, so that row is no relaxed state. In the relaxed steps the other five stresses stay within 0.026 GPa of the unstrained cell's. The first step's rise in stress over its strain is 52.7 GPa, where the elastic tensor, calculated separately, gives 57.6 for a very small one. The work of a step is the mean of stress times volume at its two ends, times its logarithmic strain, summed over the components. Up to step 2 that comes to 11.4 meV per atom, against a rise in energy of 11.7.

The stress was at its highest in the last relaxed step, and the next step did not settle, so that stress, 3.60 GPa at a strain of 8.2%, is only a lower bound on this path's strength.

### The shear on (0 0 1) along [−1 0 0]

In Cartesian axes the plane's normal is (0.00, 0.00, -1.00), and the side that it faces slides along (1.00, 0.00, 0.00). Each step adds a strain of 5.3% to the last cell.

Step 1:

```
point 1
DAV:  11    -0.454541279608E+03    0.63742E-06   -0.26638E-06  3368   0.124E-02
   1 F= -.45454128E+03 E0= -.45454128E+03  d E =-.641631E-48
  in kB      -2.35390    -2.84455     1.14168     0.55456    -0.06207    36.63436
  largest force 705.7 meV/Å
point 2
DAV:  14    -0.454895355769E+03    0.22271E-05   -0.44480E-06  2808   0.251E-02
   1 F= -.45489536E+03 E0= -.45489536E+03  d E =-.408318E-25
  in kB      -1.09352    -2.92996    -1.92753    -0.05849     0.09193     8.07183
  largest force 89.0 meV/Å
point 3
DAV:  13    -0.454899875902E+03   -0.28391E-07   -0.84625E-06  3736   0.187E-02
   1 F= -.45489988E+03 E0= -.45489988E+03  d E =-.604462E-23
  in kB      -2.63846    -3.10919    -2.95748     0.10569     0.12725     6.83168
  largest force 87.0 meV/Å
point 4
DAV:  10    -0.454906486177E+03   -0.86101E-06   -0.11965E-05  4640   0.207E-02
   1 F= -.45490649E+03 E0= -.45490649E+03  d E =-.328643E-20
  in kB      -3.93584    -3.62609    -3.80003     0.03689    -0.01464     6.62307
  largest force 52.1 meV/Å
point 5
DAV:   9    -0.454907389478E+03   -0.51749E-06   -0.82368E-06  3328   0.323E-02
   1 F= -.45490739E+03 E0= -.45490739E+03  d E =-.688139E-20
  in kB      -3.30179    -3.56008    -3.26891    -0.09582    -0.01691     6.56940
  largest force 26.7 meV/Å
point 6
DAV:   9    -0.454908025941E+03    0.19131E-05   -0.55232E-06  3016   0.252E-02
   1 F= -.45490803E+03 E0= -.45490803E+03  d E =-.384057E-20
  in kB      -3.08212    -3.27515    -3.00322    -0.09873     0.01519     6.55851
  largest force 15.2 meV/Å
point 7
DAV:   8    -0.454908015093E+03    0.14528E-06   -0.17933E-05  5160   0.271E-02
   1 F= -.45490802E+03 E0= -.45490802E+03  d E =-.123625E-20
  in kB      -3.18111    -3.33405    -3.20500    -0.02191     0.03231     6.46564
  largest force 15.2 meV/Å
point 8
DAV:   8    -0.454908044564E+03   -0.18812E-05   -0.22012E-06  2864   0.181E-02
   1 F= -.45490804E+03 E0= -.45490804E+03  d E =-.436252E-20
  in kB      -3.18042    -3.29441    -3.11307    -0.01966     0.05861     6.56092
  largest force 29.5 meV/Å
point 9
DAV:   7    -0.454908235695E+03    0.18232E-05   -0.12377E-05  4184   0.334E-02
   1 F= -.45490824E+03 E0= -.45490824E+03  d E =-.211055E-20
  in kB      -3.13323    -3.32728    -3.11737    -0.04777     0.03684     6.55607
  largest force 10.0 meV/Å
```

The last point's cell, positions and forces are:

```
  volume of cell :      738.56
      direct lattice vectors                 reciprocal lattice vectors
     7.592760071  0.025085794  0.023353900     0.131585297  0.019412222  0.017874599
    -1.524567113 10.353501387 -0.020915284    -0.000476242  0.096618684  0.051050623
    -0.543591335 -4.967578618  9.396594904    -0.000328097  0.000166811  0.106490735

 POSITION                                       TOTAL-FORCE (eV/Angst)
 -----------------------------------------------------------------------------------
      4.83353      7.79652      2.25637        -0.001851     -0.000206     -0.000654
      6.24769      0.01030      0.52002        -0.000584      0.001092     -0.000987
      0.04156      2.17997      8.42548         0.009113     -0.002978      0.002753
      6.83984     -3.18528      8.73001        -0.000989      0.003865      0.000729
      3.24484      8.35023      0.05869         0.001036      0.000300     -0.002002
     -0.05088      4.99521      8.76062        -0.000201     -0.002650      0.000628
      2.37083      5.33237      7.33447        -0.002611     -0.000109     -0.002147
      5.90702      3.00464      1.39817         0.000115      0.001006      0.000331
     -0.21974     -2.12636      5.31785         0.003534      0.001135     -0.003470
     -0.77433      0.52105      9.08778        -0.000307      0.004089      0.004461
     -1.06517      3.18623      4.86270        -0.000098     -0.000027     -0.000853
      4.03225      1.52472      3.27480         0.002035     -0.002704     -0.000894
      3.21139      6.14445      5.81534         0.002072     -0.001461      0.001359
      2.34363      3.60955      0.91415        -0.002367     -0.003518     -0.006936
      5.80705      2.70130      9.11003        -0.006123      0.003341      0.002157
      2.42222     -1.00136      3.41963         0.001093     -0.000512     -0.000371
      1.77691      3.62160      6.65046        -0.000986      0.000007      0.000651
      0.06374      7.20766      3.93300        -0.001542      0.000250     -0.001296
      4.79142      0.91723      7.79640         0.000767     -0.001392      0.003307
      1.38193      5.71468      1.54966         0.005160     -0.002712      0.002208
      5.18938     -1.94624      6.36299         0.001543     -0.002040     -0.000559
      4.13436      2.97830      5.11304         0.001582     -0.002088     -0.001574
      0.66380      4.91263      5.02048         0.001186     -0.000519      0.000433
      3.80617      7.61410      3.99103        -0.001013     -0.000968      0.000967
      2.14709     -1.61297      5.73054         0.001256     -0.003007     -0.002379
      1.57651      0.33681      8.62527        -0.000333     -0.002584      0.000091
      1.34400      2.67052      4.54472         0.000218     -0.000625     -0.000018
      5.09417      3.62773      2.96809         0.000395     -0.002321     -0.001145
      5.16463      4.52996      0.38587         0.001097      0.000076      0.002540
      3.59773      4.53034      8.36089        -0.000313     -0.000022      0.000064
      3.83173      9.16167      1.61473        -0.000134      0.000125      0.001066
      2.54449     -4.02563      8.06146         0.001054      0.003095     -0.001916
      0.52885      0.33106      0.20064        -0.000004      0.002129     -0.001310
      5.72730      1.80398      0.09091        -0.001183      0.000569     -0.001908
      1.41229      8.45921     -0.00371        -0.003319      0.003543     -0.000355
      0.04324      3.72633      1.46782         0.001650      0.001640     -0.000077
      5.22785      6.58368      6.97635         0.003137     -0.000773     -0.000506
      0.17794     -1.50100      2.92095         0.000049      0.001685      0.001116
      4.25006      6.75337      0.37541        -0.002942     -0.001874      0.000026
      5.44263      0.91629      5.06386         0.001889      0.000023      0.000389
     -0.47361      4.21055      7.01440        -0.000451     -0.000891     -0.000685
      6.09800      6.35529      1.71740        -0.003453      0.002745      0.003306
      0.21332     -1.65250      8.55802        -0.007758      0.005087     -0.000950
      0.71816      0.03871      4.72135         0.003597     -0.001392      0.001016
      0.17296      1.90759      6.59793        -0.002737      0.000374     -0.001099
      6.38300      1.63969      2.93054         0.002093     -0.000778      0.000759
      5.28032      5.89218      4.72434         0.001123     -0.000800     -0.002232
      4.96363      4.22496      6.72064         0.000568      0.000215      0.001161
     -0.14048      6.63613      6.23387        -0.001466      0.000859      0.000299
      3.37420     -2.04959      8.64171         0.002680     -0.000412     -0.002595
      0.37105      7.75697      1.74924        -0.000824      0.001623      0.000331
      4.62373     -0.62761      3.58755        -0.001221      0.001522     -0.000585
     -0.75640      5.04908      3.32412        -0.000987      0.001679      0.003476
      6.69562     -0.15143      6.66077        -0.000082      0.000580     -0.001136
      5.34475      2.31987      4.09848        -0.001200      0.000948      0.000214
      0.35359      3.36951      5.70870        -0.000145     -0.000402      0.000013
      1.04910      4.56433      0.31148        -0.000204     -0.001171      0.001235
      4.53831      7.22375      5.50913        -0.001550      0.000413      0.001474
      1.06998     -1.56226      4.39991        -0.002521      0.000082      0.002337
      5.78529      6.06821      0.01006         0.001402     -0.002064     -0.000260
      2.74319      1.01521      6.22708         0.000129     -0.001212     -0.000017
      1.42322      1.33072      2.39323        -0.000027     -0.000625     -0.000850
      2.88365      4.81350      3.51147        -0.000046      0.000740      0.000870
 -----------------------------------------------------------------------------------
    total drift:                                0.039287      0.029687      0.012066
```

The levels, in eV, are:

```
on the mesh  k = 0.0000 0.5000 0.5000  highest filled -0.0758  lowest empty 7.0191
on the mesh  k = 0.0000 0.0000 0.0000  highest filled -0.0762  lowest empty 6.4802
```

The gap is 6.4802 − (-0.0758) = 6.5560 eV.

Step 2:

```
point 1
DAV:  10    -0.454301229478E+03    0.27335E-05   -0.15172E-05  4608   0.255E-02
   1 F= -.45430123E+03 E0= -.45430123E+03  d E =-.105426E-10
  in kB      -2.11645    -2.44532     2.24319     0.89103    -0.06381    42.98148
  largest force 731.4 meV/Å
point 2
DAV:  15    -0.454657714573E+03   -0.83361E-07   -0.23027E-06  2592   0.975E-03
   1 F= -.45465771E+03 E0= -.45465771E+03  d E =-.157893E-14
  in kB      -1.46848    -3.31139    -2.13086    -0.02318     0.36415    14.09511
  largest force 91.3 meV/Å
point 3
DAV:  13    -0.454664591323E+03    0.18952E-06   -0.67735E-06  3512   0.216E-02
   1 F= -.45466459E+03 E0= -.45466459E+03  d E =-.282970E-19
  in kB      -2.87426    -3.32482    -3.23141     0.06883     0.04513    13.04731
  largest force 59.8 meV/Å
point 4
DAV:  10    -0.454671945282E+03    0.22617E-05   -0.25983E-05  5576   0.469E-02
   1 F= -.45467195E+03 E0= -.45467195E+03  d E =-.312044E-14
  in kB      -4.21899    -3.89939    -4.03927     0.05594    -0.10374    12.81771
  largest force 73.5 meV/Å
point 5
DAV:  12    -0.454668454159E+03    0.75102E-06   -0.30012E-06  2712   0.147E-02
   1 F= -.45466845E+03 E0= -.45466845E+03  d E =-.159922E-14
  in kB      -4.60860    -4.24653    -4.19386    -0.12002    -0.17033    12.40317
  largest force 109.4 meV/Å
point 6
DAV:  10    -0.454675220508E+03    0.24908E-05   -0.49458E-06  3080   0.241E-02
   1 F= -.45467522E+03 E0= -.45467522E+03  d E =-.386314E-14
  in kB      -3.27535    -3.19485    -2.94343    -0.12144     0.07125    12.69076
  largest force 34.5 meV/Å
point 7
DAV:   9    -0.454675760505E+03    0.12949E-05   -0.55648E-06  3280   0.212E-02
   1 F= -.45467576E+03 E0= -.45467576E+03  d E =-.396749E-15
  in kB      -3.36632    -3.52661    -3.24281    -0.04868     0.03535    12.53605
  largest force 24.6 meV/Å
point 8
DAV:  10    -0.454675392590E+03   -0.17204E-06   -0.27003E-06  2704   0.145E-02
   1 F= -.45467539E+03 E0= -.45467539E+03  d E =-.260419E-15
  in kB      -3.69211    -3.94426    -3.60815    -0.01338    -0.13779    12.25540
  largest force 64.0 meV/Å
point 9
DAV:   8    -0.454676282453E+03   -0.13395E-05   -0.29921E-05  5512   0.311E-02
   1 F= -.45467628E+03 E0= -.45467628E+03  d E =-.914965E-15
  in kB      -3.32532    -3.36730    -3.14691    -0.01878     0.02240    12.50565
  largest force 14.1 meV/Å
```

The last point's cell, positions and forces are:

```
  volume of cell :      739.47
      direct lattice vectors                 reciprocal lattice vectors
     7.606760487  0.046368650  0.023408764     0.131269684  0.018981271  0.024897397
    -1.498809956 10.362160351  0.002463352    -0.000744203  0.096385227  0.050909087
    -1.059976781 -4.955465555  9.366595688    -0.000327870 -0.000072786  0.106686763

 POSITION                                       TOTAL-FORCE (eV/Angst)
 -----------------------------------------------------------------------------------
      4.75573      7.82081      2.23675         0.000493      0.003562      0.001559
      6.22198      0.07484      0.59029        -0.000192      0.001699     -0.001043
     -0.46214      2.28750      8.41277         0.002035     -0.011745     -0.007465
      6.29455     -3.18305      8.70153        -0.004627      0.003104      0.004666
      2.19707      3.48282      9.37299         0.003347      0.002799     -0.002631
     -0.48914      5.07061      8.79455        -0.000339      0.001678     -0.002863
      2.00794      5.46659      7.30659         0.001165     -0.000151     -0.003139
      5.88860      3.07155      1.40392         0.002967      0.002036      0.001067
     -0.51851     -2.15785      5.22590         0.002227      0.002185     -0.001232
     -1.22130      0.61762      9.09248        -0.000145     -0.005954      0.000895
     -1.29027      3.18628      4.82227        -0.000087      0.003798     -0.002134
      3.86559      1.51201      3.22690         0.000367     -0.000039      0.000968
      2.91195      6.19506      5.75743        -0.000270     -0.001715      0.003572
      2.26251      3.55414      1.02992         0.002277      0.003922     -0.001347
      5.32277      2.78536      8.97622         0.000624     -0.001286      0.004533
      2.26098     -1.00724      3.54624         0.000968      0.003806     -0.002334
      1.46460      3.64225      6.72538        -0.001341     -0.000179      0.000675
     -0.13156      7.20156      3.96657         0.001408      0.000337      0.000521
      4.43837      0.93175      7.68831        -0.001002      0.002910      0.003284
      1.47380      5.76518      1.53618        -0.002034      0.001383     -0.001016
      4.86815     -1.87635      6.14256        -0.000368      0.000128      0.004940
      3.92772      2.95298      5.08627        -0.000375      0.000851     -0.001149
      0.41252      4.91508      5.05334         0.002591      0.001168      0.001249
      3.61164      7.54649      3.86891        -0.002054      0.000525      0.001435
      1.80512     -1.66441      5.81647        -0.001347      0.002574      0.000878
      1.12224      0.18492      8.61514        -0.002241      0.006148      0.000600
      1.12156      2.66903      4.61102        -0.000764      0.002683     -0.000584
      4.89643      3.63178      2.92361         0.000416     -0.000400     -0.002148
      5.21708      4.60224      0.34063         0.000631     -0.001327     -0.000757
      3.18585      4.66502      8.37724        -0.000080     -0.002819      0.001605
      3.77492      9.19919      1.61651        -0.002347     -0.001437      0.001835
      2.10092     -3.99414      8.04971         0.000256     -0.000452      0.001125
      0.52984      0.33873      0.21960         0.000705     -0.000033     -0.000055
      5.71151      1.86390      0.10206         0.004860     -0.000534     -0.001692
      1.42104      8.50206      0.06823         0.000624     -0.002432     -0.000646
     -0.01664      3.86315      1.57433        -0.000199     -0.002887      0.002057
      4.87697      6.67090      6.96525         0.003752     -0.003008     -0.002190
      0.05358     -1.48227      2.87733         0.000160     -0.000878     -0.001305
      4.28126      6.81274      0.19694        -0.001323     -0.000169      0.004922
      5.27520      0.92383      5.01617        -0.000451      0.001448     -0.001300
     -0.81426      4.21480      7.00447         0.001229      0.001542     -0.000082
      6.06762      6.46701      1.66079         0.000210     -0.003535      0.001038
     -0.40880     -1.64575      8.64785         0.003104      0.000026     -0.000615
      0.46293      0.01657      4.73582        -0.000388      0.002120     -0.002838
     -0.12858      1.91797      6.62089        -0.002170      0.001217     -0.001543
      6.22416      1.67004      2.89376         0.000553      0.000493     -0.000898
      5.03559      5.86755      4.76548         0.000325     -0.001297     -0.003650
      4.60618      4.16668      6.82844        -0.001292      0.002586      0.001065
     -0.52472      6.58812      6.22530        -0.006027     -0.004069     -0.000322
      2.75393     -1.98091      8.73049        -0.002499      0.000515      0.001899
      0.38392      7.76509      1.82133        -0.001194     -0.006255     -0.005245
      4.48499     -0.64673      3.58109         0.001783     -0.001930      0.001456
     -1.01673      5.07860      3.34539        -0.003866     -0.000050     -0.001231
     -1.19338     -0.20115      6.63407         0.000959      0.001437      0.003401
      5.15353      2.32390      4.06004         0.000256     -0.000953      0.003392
      0.07997      3.37502      5.73143         0.001276     -0.001379     -0.000117
      1.04640      4.58043      0.37337        -0.000870     -0.000440     -0.001932
      4.26174      7.24284      5.44342        -0.000596      0.000539      0.000444
      0.83406     -1.58175      4.41265        -0.004201     -0.000429      0.001682
      4.77971      1.18014      9.31475         0.002757      0.000316     -0.003559
      2.42211      0.98539      6.20943         0.000977      0.000147      0.001513
      1.26732      1.32758      2.45697        -0.000419     -0.001178      0.000820
      2.66065      4.74572      3.57813        -0.000195     -0.000722     -0.000032
 -----------------------------------------------------------------------------------
    total drift:                               -0.075156      0.003410      0.018447
```

The levels, in eV, are:

```
on the mesh  k = 0.0000 0.5000 0.5000  highest filled -0.0158  lowest empty 7.0240
on the mesh  k = 0.0000 0.0000 0.0000  highest filled -0.0163  lowest empty 6.4729
```

The gap is 6.4729 − (-0.0158) = 6.4887 eV.

Step 3:

```
point 1
DAV:  10    -0.453921461250E+03    0.12684E-05   -0.21307E-05  4912   0.297E-02
   1 F= -.45392146E+03 E0= -.45392146E+03  d E =-.126453E-32
  in kB      -2.19646    -2.12132     2.72166     1.24408     0.02932    48.98817
  largest force 739.6 meV/Å
point 2
DAV:  14    -0.454275281334E+03    0.21817E-05   -0.76684E-06  3408   0.316E-02
   1 F= -.45427528E+03 E0= -.45427528E+03  d E =-.122808E-42
  in kB      -2.57156    -4.05270    -3.36633    -0.43518    -0.06042    19.46221
  largest force 140.9 meV/Å
point 3
DAV:  14    -0.454281940770E+03   -0.28479E-05   -0.47713E-06  2880   0.193E-02
   1 F= -.45428194E+03 E0= -.45428194E+03  d E =-.395378E-51
  in kB      -2.82755    -3.43829    -3.50474     0.56748    -0.04507    17.70128
  largest force 148.2 meV/Å
point 4
DAV:  11    -0.454306159200E+03    0.65480E-06   -0.28028E-06  3096   0.188E-02
   1 F= -.45430616E+03 E0= -.45430616E+03  d E =-.382336E-49
  in kB      -4.22598    -3.89071    -4.40892    -0.04696    -0.18649    18.26690
  largest force 98.0 meV/Å
point 5
DAV:  10    -0.454317195581E+03   -0.66668E-06   -0.29501E-05  6016   0.349E-02
   1 F= -.45431720E+03 E0= -.45431720E+03  d E =-.240262E-49
  in kB      -5.75950    -4.92070    -5.40322    -0.35248    -0.42183    17.27870
  largest force 165.6 meV/Å
point 6
DAV:   9    -0.454327097401E+03    0.14296E-05   -0.27834E-05  5600   0.434E-02
   1 F= -.45432710E+03 E0= -.45432710E+03  d E =-.113016E-50
  in kB      -4.11349    -3.92253    -4.03313    -0.39155    -0.28512    16.54497
  largest force 80.0 meV/Å
point 7
DAV:  12    -0.454326739491E+03    0.23264E-05   -0.46070E-06  3688   0.175E-02
   1 F= -.45432674E+03 E0= -.45432674E+03  d E =-.168017E-12
  in kB      -4.50204    -5.18909    -4.35816    -0.26139    -0.22894    14.72012
  largest force 175.4 meV/Å
point 8
DAV:  13    -0.454330309734E+03   -0.84258E-06   -0.59455E-06  3160   0.811E-03
   1 F= -.45433031E+03 E0= -.45433031E+03  d E =-.170177E-49
  in kB      -1.88989    -2.62942    -1.93041    -0.03365     0.37318    16.22500
  largest force 126.3 meV/Å
point 9
DAV:  10    -0.454335141153E+03   -0.15957E-05   -0.17805E-05  5544   0.209E-02
   1 F= -.45433514E+03 E0= -.45433514E+03  d E =-.354678E-51
  in kB      -3.28853    -3.32616    -3.09102     0.07120    -0.01503    15.67650
  largest force 81.5 meV/Å
point 10
DAV:  11    -0.454335723540E+03    0.17456E-05   -0.34887E-06  3136   0.104E-02
   1 F= -.45433572E+03 E0= -.45433572E+03  d E =-.528816E-11
  in kB      -4.44675    -4.33072    -3.99782    -0.06036    -0.29743    15.28055
  largest force 142.7 meV/Å
point 11
DAV:  10    -0.454337089001E+03    0.30854E-06   -0.71608E-06  3632   0.246E-02
   1 F= -.45433709E+03 E0= -.45433709E+03  d E =-.622510E-50
  in kB      -3.38878    -3.37691    -3.17922    -0.07708     0.04016    15.82876
  largest force 21.6 meV/Å
point 12
DAV:   8    -0.454338720224E+03    0.28297E-05   -0.24134E-05  5528   0.273E-02
   1 F= -.45433872E+03 E0= -.45433872E+03  d E =-.143096E-49
  in kB      -3.49305    -3.48209    -3.25925    -0.09366     0.01836    15.74719
  largest force 26.2 meV/Å
point 13
DAV:  10    -0.454338867909E+03   -0.31280E-06   -0.41899E-06  3008   0.138E-02
   1 F= -.45433887E+03 E0= -.45433887E+03  d E =-.587638E-48
  in kB      -3.67933    -3.56271    -3.44980    -0.13034    -0.01108    15.47446
  largest force 57.7 meV/Å
point 14
DAV:   7    -0.454340487642E+03    0.12055E-05   -0.23219E-05  5416   0.422E-02
   1 F= -.45434049E+03 E0= -.45434049E+03  d E =-.132501E-48
  in kB      -3.51319    -3.53182    -3.55004    -0.08662     0.03196    15.49272
  largest force 35.9 meV/Å
point 15
DAV:  12    -0.454337453102E+03    0.20305E-05   -0.17028E-06  2816   0.121E-02
   1 F= -.45433745E+03 E0= -.45433745E+03  d E =-.450362E-11
  in kB      -2.02917    -2.40238    -3.25834    -0.13381     0.07300    15.52975
  largest force 208.4 meV/Å
point 16
DAV:  10    -0.454341978407E+03    0.31371E-05   -0.28178E-05  5840   0.391E-02
   1 F= -.45434198E+03 E0= -.45434198E+03  d E =-.674672E-48
  in kB      -2.59762    -2.79512    -2.81231    -0.00253    -0.01536    15.60778
  largest force 33.9 meV/Å
point 17
DAV:   9    -0.454343624656E+03    0.15371E-05   -0.88522E-06  4216   0.258E-02
   1 F= -.45434362E+03 E0= -.45434362E+03  d E =-.128522E-49
  in kB      -3.14208    -3.15495    -3.60621    -0.01674     0.05658    15.28022
  largest force 82.5 meV/Å
point 18
DAV:  10    -0.454346337844E+03   -0.12007E-05   -0.14226E-05  4792   0.201E-02
   1 F= -.45434634E+03 E0= -.45434634E+03  d E =-.537754E-49
  in kB      -3.69610    -3.61361    -4.10550    -0.22690     0.09008    14.98111
  largest force 129.5 meV/Å
```

The last point's cell, positions and forces are:

```
  volume of cell :      737.82
      direct lattice vectors                 reciprocal lattice vectors
     7.610491586  0.048473290  0.023429425     0.131178523  0.018809247  0.032233436
    -1.498781831 10.443962637  0.005116105    -0.000767213  0.095613821  0.051394815
    -1.560690459 -4.992571770  9.264776727    -0.000331310 -0.000100365  0.107825788

 POSITION                                       TOTAL-FORCE (eV/Angst)
 -----------------------------------------------------------------------------------
      4.70933      7.97983      2.41387         0.023206     -0.008217      0.031740
      6.21709      0.12250      0.67169         0.000494     -0.007175      0.010594
     -0.99235      2.44194      8.33236         0.024710     -0.003991     -0.016634
      5.74770     -3.19600      8.60790        -0.016656     -0.007473      0.019861
      1.73277      3.54914      9.18586        -0.005437     -0.008363      0.035897
     -0.96234      5.15873      8.79031        -0.014262      0.030159     -0.012835
      1.60473      5.60643      7.27029         0.021761      0.018839     -0.018986
      5.92629      3.17703      1.34583         0.006177     -0.016833      0.019240
     -0.87584     -2.20239      4.85345         0.081592      0.019017     -0.098747
     -1.66173      0.85656      9.24952        -0.045288      0.004411      0.002660
     -1.53713      3.21130      4.72999        -0.010689      0.007003     -0.022841
      3.78333      1.43946      3.03670        -0.003959      0.000689     -0.001154
      2.59822      6.29106      5.73989         0.017404      0.020230     -0.001480
      2.08806      3.45246      1.00927         0.037170     -0.020034      0.005737
      4.77849      2.87171      8.77686        -0.057549      0.031108     -0.018343
      2.17744     -1.05957      3.77372        -0.069535     -0.018039      0.036637
      1.10046      3.67864      6.78364        -0.001507     -0.003155     -0.000309
     -0.32624      7.22846      3.93039        -0.021796      0.036240      0.019437
      4.30193      0.86941      7.48362        -0.056556      0.000879      0.007931
      1.73404      5.76472      1.50169         0.061755      0.059599      0.054269
      4.54487     -1.81004      5.83400        -0.001733     -0.008787     -0.005307
      3.70162      2.83433      4.94710        -0.011907      0.002666     -0.004187
      0.13968      4.92798      5.04931        -0.001415      0.008488     -0.013331
      3.25735      7.42807      3.70561         0.008687      0.001429      0.043947
      1.34002     -1.80525      5.91116        -0.049003      0.016437     -0.096811
      0.51683     -0.00456      8.45148         0.057151      0.015375     -0.049810
      0.88000      2.66156      4.67572         0.009476     -0.003320     -0.020411
      4.69972      3.61569      2.80182        -0.008728      0.008762     -0.005283
      5.27243      4.68642      0.24371         0.013227     -0.007143     -0.004601
      2.80259      4.80714      8.30630        -0.006006     -0.006039     -0.006759
      3.75921      9.24577      1.60568         0.017359     -0.005440     -0.000159
      1.63687     -4.03564      7.99453        -0.005463     -0.001572      0.004145
      0.54267      0.42479      0.24150        -0.001405      0.003745     -0.005996
      5.66271      1.89946      0.10709         0.012030      0.006734     -0.006636
      1.42573      8.61459      0.14753        -0.000832     -0.000776     -0.009365
     -0.04597      4.09904      1.76464        -0.049575     -0.002075      0.046455
      6.07161     -3.46877      6.85098        -0.021279      0.020545     -0.048615
      0.12395     -1.41689      2.72512         0.028849     -0.015141      0.084377
      2.68366      1.81025      8.98675         0.006570      0.013428     -0.019087
      5.16926      0.90067      4.85788        -0.000063     -0.002391      0.004658
     -1.20900      4.22537      6.93938         0.001138      0.000430      0.004716
      5.75194      6.64306      1.57847         0.000622     -0.015891      0.003380
     -1.28818     -1.51015      8.70018        -0.038293     -0.031567     -0.043491
      0.24263     -0.03581      4.72604        -0.001148     -0.022311     -0.003182
     -0.47626      1.94024      6.60587        -0.013963      0.000261      0.011156
      6.14860      1.72993      2.79006         0.008671      0.007159      0.000160
      4.71765      5.85814      4.79120         0.001707      0.021407      0.008922
      4.17963      4.11541      6.76572         0.016778     -0.015906      0.018398
     -0.93528      6.54456      6.13908         0.023602     -0.031037      0.009694
      2.17831     -2.02225      8.74865         0.003874     -0.006573     -0.013283
      0.42298      7.66084      1.83134         0.003972     -0.004896     -0.010750
      4.33919     -0.71025      3.55293        -0.000818     -0.017063      0.014875
     -1.34157      5.15955      3.32100         0.010297     -0.007709      0.005096
     -1.45025     -0.23569      6.52822         0.016811     -0.011183     -0.006337
      4.98888      2.29626      3.92460        -0.000495      0.001831     -0.003860
     -0.22744      3.38902      5.71522        -0.009303      0.011857      0.031980
      0.99655      4.65532      0.45041        -0.046266     -0.014562      0.009598
      3.92634      7.31373      5.29270        -0.008260     -0.020520     -0.008152
      0.63519     -1.62460      4.36315        -0.006957     -0.014703      0.015969
      4.29100      1.25162      9.13240         0.041684      0.006023      0.002174
      2.06519      0.94077      6.33118         0.018763     -0.003668      0.007521
      1.17445      1.29172      2.53351         0.011768      0.003599     -0.000705
      2.41623      4.67085      3.63718        -0.001162     -0.014795      0.006221
 -----------------------------------------------------------------------------------
    total drift:                               -0.013900      0.010536      0.019669
```

The levels, in eV, are:

```
on the mesh  k = 0.0000 0.5000 0.5000  highest filled 0.0554  lowest empty 7.0626
on the mesh  k = 0.0000 0.0000 0.0000  highest filled 0.0548  lowest empty 6.5149
```

The gap is 6.5149 − 0.0554 = 6.4595 eV.

The table follows the longest of each kind of bond that the unstrained crystal has, which are the contacts within 1.2 times an atom's nearest distance and under 1 Å longer than the sum of the covalent radii, or else under 1.1 times that sum, counting only a cation's distances to anions. Together, the steps are:

| strain (%) | stress (GPa) | energy (meV/atom) | volume (Å³/atom) | space group | gap on the mesh (eV) | longest K–F (Å) | longest Li–F (Å) | longest Li–O (Å) | longest Na–F (Å) | longest Na–O (Å) | longest Si–F (Å) | longest Si–O (Å) |
| --- | --- | --- | --- | --- | --- | --- | --- | --- | --- | --- | --- | --- |
| 0.00 | 0.013 | 0.00 | 11.696 | P1 | 6.572 | 3.058 | 2.123 | 1.964 | 2.674 | 2.577 | 1.763 | 1.700 |
| 5.34 | 0.656 | 1.30 | 11.723 | P1 | 6.556 | 2.987 | 2.107 | 1.964 | 2.915 | 2.615 | 1.762 | 1.697 |
| 10.69 | 1.251 | 4.98 | 11.738 | P1 | 6.489 | 3.093 | 2.073 | 1.956 | 3.343 | 2.780 | 1.768 | 1.698 |
| 16.01 | 1.498 | 10.22 | 11.711 | P1 | 6.460 | 3.436 | 2.088 | 1.950 | 3.760 | 2.940 | 1.778 | 1.699 |

At step 3 the atoms were still moving when the relaxation stopped, with a force of 130 meV/Å, so that row is no relaxed state. In the relaxed steps the other five stresses stay within 0.014 GPa of the unstrained cell's. The first step's rise in stress over its strain is 12.0 GPa, where the elastic tensor, calculated separately, gives 12.4 for a very small one. The work of a step is the mean of stress times volume at its two ends, times its logarithmic strain, summed over the components. Up to step 2 that comes to 5.0 meV per atom, against a rise in energy of 5.0.

The stress was at its highest in the last relaxed step, and the next step did not settle, so that stress, 1.25 GPa at a strain of 10.7%, is only a lower bound on this path's strength.

### All the loads

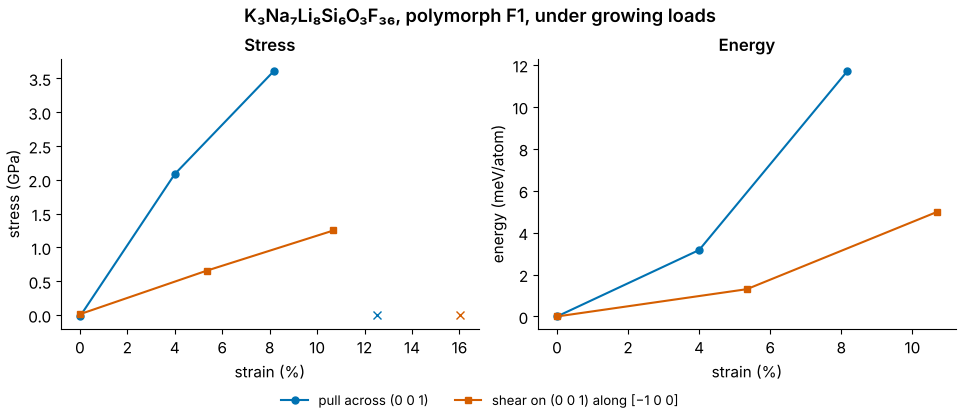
The stress (left) and the energy (right) of polymorph F1 along each load, with the other strains and the atoms relaxed at every step. A curve that ends without a peak gives only a lower bound on its strength. A cross at zero stress marks the strain of a further step, which isn't drawn since its atoms didn't settle.

In the pull across (0 0 1), the atoms were still moving when the last step stopped, with a force of 157 meV/Å. By then one Na–F contact had come from 3.21 Å at rest to a bond's 2.40, so the structure may have been changing into another. In the shear on (0 0 1) along [−1 0 0], the atoms were still moving when the last step stopped, with a force of 130 meV/Å. By then one K–F contact had come from 3.89 Å at rest to a bond's 2.86, so the structure may have been changing into another. These strengths are for a perfect crystal at 0 K, with its symmetry kept, and along these loads alone. The weakest direction may be another, and vibrations and flaws would lower them all. Their ranges come from the steps' size alone, and leave out the k-mesh and the functional's error.
